# Simulated properties of K2TlAgHg2Sb6O18, polymorph F1-15

The nominal charges in K2TlAgHg2Sb6O18 are K +1, Tl +1, Ag +1, Hg +1, Sb +5 and O -2. A structure search gave the polymorphs and their orderings their names. “The learned potential” is the interatomic potential of that search. Our DFT code, like VASP, is a plane-wave DFT code. These logs supplement a report on the compound, whose other calculations supply the inputs that aren't derived here.

F1-15, an ordered state, as relaxed in r²SCAN+rVV10 with no U, in fractional coordinates:
P1; a 7.356, b 10.421, c 12.721, α 114.2, β 106.4, γ 90.0
K 0.275 0.372 0.530
K 0.767 0.899 0.520
K 0.086 0.210 0.667
K 0.596 0.206 0.666
Tl 0.633 0.678 0.230
Tl 0.032 0.492 0.331
Ag 0.093 0.202 0.161
Ag 0.435 0.535 0.337
Hg 0.398 0.634 0.917
Hg 0.648 0.856 0.034
Hg 0.162 0.918 0.020
Hg 0.894 0.023 0.910
Sb 0.913 0.544 0.827
Sb 0.091 0.708 0.161
Sb 0.762 0.373 0.994
Sb 0.260 0.376 0.997
Sb 0.590 0.212 0.162
Sb 0.755 0.377 0.495
Sb 0.424 0.043 0.329
Sb 0.925 0.043 0.329
Sb 0.255 0.873 0.494
Sb 0.414 0.040 0.828
Sb 0.085 0.712 0.663
Sb 0.584 0.706 0.662
O 0.011 0.304 0.994
O 0.998 0.696 0.995
O 0.271 0.568 0.125
O 0.750 0.429 0.864
O 0.152 0.451 0.870
O 0.886 0.561 0.129
O 0.515 0.447 0.002
O 0.497 0.058 0.996
O 0.254 0.193 0.865
O 0.773 0.311 0.124
O 0.378 0.324 0.133
O 0.650 0.175 0.869
O 0.673 0.971 0.328
O 0.685 0.366 0.328
O 0.932 0.233 0.456
O 0.416 0.108 0.202
O 0.795 0.089 0.189
O 0.546 0.231 0.460
O 0.171 0.115 0.325
O 0.181 0.722 0.327
O 0.912 0.849 0.202
O 0.430 0.981 0.456
O 0.046 0.985 0.460
O 0.297 0.856 0.189
O 0.334 0.642 0.664
O 0.340 0.028 0.661
O 0.592 0.897 0.792
O 0.073 0.763 0.525
O 0.468 0.764 0.529
O 0.197 0.904 0.790
O 0.835 0.779 0.665
O 0.840 0.389 0.662
O 0.571 0.516 0.527
O 0.093 0.654 0.794
O 0.697 0.642 0.789
O 0.970 0.519 0.534
K has 6 O at 2.56–2.77 Å; Tl has 5 or 6 O at 2.58–2.91 Å; Ag has 6 O at 2.44–2.79 Å; Hg has 3 O at 2.33–2.71 Å; Sb has 6 O at 1.95–2.06 Å.
By those neighbours, the K polyhedra share corners with one another and form chains; the Tl polyhedra share corners with one another and form isolated groups; the Ag polyhedra share corners with one another and form isolated groups; no two Hg share an anion; the Sb polyhedra share corners with one another and form a three-dimensional network. All the bonds between cations and anions together form a three-dimensional network.

A calculation below may use another cell or other axes, or relax the structure again.

## Charges and bonding of K2TlAgHg2Sb6O18 in polymorph F1-15

It is one ordered structure, in space group P1.

Bader's analysis divides space at the surfaces across which the electron density has no gradient, so that each nucleus has a basin. The basins were found in the density of all electrons, rebuilt from the projector-augmented waves, with the weights of Yu and Trinkle in critic2. The smooth valence density was then added up in them, since a grid can't resolve the cusps at the nuclei.

The cell has 60 atoms, and these vectors in Å, which fix the axes x, y and z and all fractional coordinates: a₁ = (7.3560, -0.0007, 0.0031); a₂ = (-0.0019, 10.4214, -0.0018); a₃ = (-3.5878, -5.2066, 11.0378). The density is that of r²SCAN+rVV10 in VASP at 600 eV, on a 3×2×2 mesh of k-points, and is tabulated on a grid of 108×150×192 points.

```
       N       E                     dE             d eps       ncg     rms          rms(c)
DAV:   1    -0.969305767560E+03   -0.96931E+03   -0.18953E+01 10552   0.375E+01    0.638E+00
DAV:   2    -0.968974620879E+03    0.33115E+00   -0.24596E+00 10152   0.197E+01    0.289E+00
DAV:   3    -0.968962473991E+03    0.12147E-01   -0.65189E-01 10912   0.879E+00    0.128E+00
DAV:   4    -0.968980795157E+03   -0.18321E-01   -0.22652E-01 10408   0.405E+00    0.859E-01
DAV:   5    -0.968987637677E+03   -0.68425E-02   -0.75933E-02 10936   0.215E+00    0.632E-01
DAV:   6    -0.968986807809E+03    0.82987E-03   -0.18769E-02  9848   0.147E+00    0.431E-01
DAV:   7    -0.968986586890E+03    0.22092E-03   -0.61402E-03 10736   0.698E-01    0.138E-01
DAV:   8    -0.968986789280E+03   -0.20239E-03   -0.32526E-03  9744   0.432E-01    0.110E-01
DAV:   9    -0.968986816878E+03   -0.27598E-04   -0.61609E-04  8464   0.176E-01    0.655E-02
DAV:  10    -0.968986801019E+03    0.15860E-04   -0.16057E-04  6112   0.158E-01
   1 F= -.96898680E+03 E0= -.96898680E+03  d E =-.196964E-73
```

This is critic2's table, with the atoms in order of atomic number. Volumes are in bohr³, each of 0.14818 Å³. The last column has the valence electrons in each basin, and the columns cp, ncp and mult, which label the sites, aren't used. Nor are Pop and Lap, the sums of the whole density and its Laplacian, which the cusps spoil.

```
* Integrated atomic properties
# Integrable properties 1 to 4
# Id   cp   ncp   Name  Z   mult     Volume            Pop             Lap          electrons
  1    1    1      O    8   --   8.97133541E+01  9.25220777E+00  2.03325347E+00  7.26403229E+00
  2    2    2      O    8   --   8.48843443E+01  9.23869748E+00  2.81772309E+00  7.25293028E+00
  3    3    3      O    8   --   8.38887071E+01  9.27919902E+00  6.94512306E+01  7.27264525E+00
  4    4    4      O    8   --   1.02444300E+02  9.28961165E+00  1.08454040E+01  7.29454142E+00
  5    5    5      O    8   --   9.29276187E+01  9.21723079E+00 -6.00391382E+00  7.25427933E+00
  6    6    6      O    8   --   8.58578408E+01  9.29637426E+00 -4.34838741E-01  7.27864256E+00
  7    7    7      O    8   --   8.85765848E+01  9.24941825E+00  1.76308440E+01  7.26756758E+00
  8    8    8      O    8   --   8.48077757E+01  9.22401888E+00  1.45146591E+01  7.25702579E+00
  9    9    9      O    8   --   1.00872930E+02  9.28838045E+00 -3.74152511E+00  7.29205562E+00
  10   10   10     O    8   --   8.38837941E+01  9.25025620E+00  1.22348455E+01  7.27100170E+00
  11   11   11     O    8   --   8.60199022E+01  9.24746381E+00 -4.93164136E-01  7.26000592E+00
  12   12   12     O    8   --   9.23145410E+01  9.24942679E+00  2.89679427E-01  7.26110880E+00
  13   13   13     O    8   --   8.94556164E+01  9.28168527E+00  1.40325115E+00  7.29077341E+00
  14   14   14     O    8   --   8.91270928E+01  9.40789393E+00  2.04513573E+00  7.26682783E+00
  15   15   15     O    8   --   9.21784100E+01  9.30235017E+00  8.83828216E-02  7.30551368E+00
  16   16   16     O    8   --   8.21935618E+01  9.29098581E+00  6.48726009E+00  7.26278011E+00
  17   17   17     O    8   --   8.35503584E+01  9.24462674E+00  6.16311678E-01  7.23755234E+00
  18   18   18     O    8   --   9.26697046E+01  9.29964959E+00 -1.76649197E+00  7.30410325E+00
  19   19   19     O    8   --   9.08035150E+01  9.24429100E+00  7.41689801E-01  7.27697135E+00
  20   20   20     O    8   --   8.59740770E+01  9.23669944E+00  3.67989858E+00  7.27279358E+00
  21   21   21     O    8   --   8.38226085E+01  9.22174129E+00 -1.00098637E+00  7.26006638E+00
  22   22   22     O    8   --   9.30599085E+01  9.27997166E+00  2.65199417E+00  7.30945681E+00
  23   23   23     O    8   --   9.31575630E+01  9.29984497E+00 -1.01955258E+00  7.30863087E+00
  24   24   24     O    8   --   8.72872888E+01  9.24838442E+00  6.06372514E-01  7.24278642E+00
  25   25   25     O    8   --   9.45583334E+01  9.30184798E+00  2.07817648E+01  7.28899719E+00
  26   26   26     O    8   --   9.47175395E+01  9.32634162E+00  9.85666205E+00  7.30811318E+00
  27   27   27     O    8   --   8.58390631E+01  9.25244205E+00  5.92429340E+00  7.24523374E+00
  28   28   28     O    8   --   9.53272755E+01  9.28429919E+00  4.17307700E+00  7.29095814E+00
  29   29   29     O    8   --   8.98229727E+01  9.24358195E+00 -3.76332927E+00  7.27786000E+00
  30   30   30     O    8   --   9.58365989E+01  9.23335417E+00  1.11100366E+01  7.26431050E+00
  31   31   31     O    8   --   9.51992810E+01  9.32932296E+00 -5.70084506E-01  7.28885249E+00
  32   32   32     O    8   --   9.38068552E+01  9.31677631E+00  3.24955518E+00  7.30770811E+00
  33   33   33     O    8   --   8.89793362E+01  9.26336842E+00  9.41287319E-01  7.27793088E+00
  34   34   34     O    8   --   8.57173704E+01  9.26474268E+00  1.35491617E+01  7.25514474E+00
  35   35   35     O    8   --   9.77356417E+01  9.25599146E+00  3.31020745E+01  7.26895395E+00
  36   36   36     O    8   --   8.94404268E+01  9.28737682E+00  4.09069473E+00  7.28269298E+00
  37   37   37     K    19  --   1.29234039E+02  1.81929113E+01  2.93893106E-01  8.15431955E+00
  38   38   38     K    19  --   1.28256959E+02  1.96372276E+01  4.02879094E+00  8.15914477E+00
  39   39   39     K    19  --   1.34751060E+02  1.76918893E+01 -8.83880075E-01  8.15003510E+00
  40   40   40     K    19  --   1.34120293E+02  1.82223070E+01  4.24270465E+00  8.15092175E+00
  41   41   41     Ag   47  --   1.21959966E+02  4.54021061E+01 -1.68396059E-02  1.83734575E+01
  42   42   42     Ag   47  --   1.31516609E+02  4.48094181E+01  4.58887049E+00  1.83610074E+01
  43   43   43     Sb   51  --   6.06608037E+01  4.62784150E+01  1.55972660E-01  1.19122994E+01
  44   44   44     Sb   51  --   6.03706766E+01  4.87057701E+01 -7.98410706E+00  1.19126590E+01
  45   45   45     Sb   51  --   6.04559772E+01  4.92513558E+01 -2.64544822E+01  1.19110610E+01
  46   46   46     Sb   51  --   6.06458920E+01  4.63399730E+01  8.87200182E-01  1.19154246E+01
  47   47   47     Sb   51  --   6.07594185E+01  4.65645358E+01  3.21809366E-01  1.19229810E+01
  48   48   48     Sb   51  --   6.05623364E+01  4.59712052E+01 -4.14416091E+00  1.19115526E+01
  49   49   49     Sb   51  --   6.04755953E+01  4.62251226E+01 -8.53509384E+00  1.19130400E+01
  50   50   50     Sb   51  --   6.06526769E+01  4.64522413E+01 -1.30238102E+00  1.19201115E+01
  51   51   51     Sb   51  --   6.05162861E+01  4.65023741E+01  2.11593766E-01  1.19103834E+01
  52   52   52     Sb   51  --   6.03446341E+01  5.07182238E+01 -1.65681683E+01  1.19060806E+01
  53   53   53     Sb   51  --   6.03281263E+01  4.75812137E+01 -8.97369266E+00  1.19015746E+01
  54   54   54     Sb   51  --   6.03880357E+01  5.57214776E+01  3.17835799E-01  1.19049412E+01
  55   55   55     Hg   80  --   1.63198260E+02  1.76986763E+02 -1.37072020E+02  1.93528372E+01
  56   56   56     Hg   80  --   1.51910221E+02  7.54835722E+01 -1.97153820E+01  1.93360418E+01
  57   57   57     Hg   80  --   1.41557127E+02  7.60545360E+01 -1.18830793E+01  1.93064832E+01
  58   58   58     Hg   80  --   1.58032234E+02  7.34110065E+01  1.09175361E+00  1.93628014E+01
  59   59   59     Tl   81  --   1.76199485E+02  7.52427988E+01 -3.83511932E+00  1.42210689E+01
  60   60   60     Tl   81  --   1.67065443E+02  7.45826973E+01 -4.89467519E+00  1.42089275E+01
------------------------------------------------------------------------------------------------
  Sum                            5.71041425E+03  1.62582900E+03  2.06235029E-12  5.80000004E+02
```

critic2 took 9.3 s, reading the grids included, with 16 threads (AMD EPYC).

The basins hold 580.000 of the cell's 580 valence electrons, and fill 846.20 of its 846.20 Å³. An atom's charge is the valence count that the calculation gives it, less the electrons N in its basin. Its radius is that of a sphere of the basin's volume.

| Site | Atoms | Fractional position | Valence | N | Charge (e) | Volume (Å³) | Radius (Å) |
| --- | --- | --- | --- | --- | --- | --- | --- |
| K1 | 1 | 0.275 0.372 0.530 | 9 | 8.154 | +0.846 | 19.15 | 1.66 |
| K2 | 1 | 0.767 0.899 0.520 | 9 | 8.159 | +0.841 | 19.01 | 1.66 |
| K3 | 1 | 0.086 0.210 0.667 | 9 | 8.150 | +0.850 | 19.97 | 1.68 |
| K4 | 1 | 0.596 0.206 0.666 | 9 | 8.151 | +0.849 | 19.87 | 1.68 |
| Tl1 | 1 | 0.633 0.678 0.230 | 15 | 14.221 | +0.779 | 26.11 | 1.84 |
| Tl2 | 1 | 0.032 0.492 0.331 | 15 | 14.209 | +0.791 | 24.76 | 1.81 |
| Ag1 | 1 | 0.093 0.202 0.161 | 19 | 18.373 | +0.627 | 18.07 | 1.63 |
| Ag2 | 1 | 0.435 0.535 0.337 | 19 | 18.361 | +0.639 | 19.49 | 1.67 |
| Hg1 | 1 | 0.398 0.634 0.917 | 20 | 19.353 | +0.647 | 24.18 | 1.79 |
| Hg2 | 1 | 0.648 0.856 0.034 | 20 | 19.336 | +0.664 | 22.51 | 1.75 |
| Hg3 | 1 | 0.162 0.918 0.020 | 20 | 19.306 | +0.694 | 20.98 | 1.71 |
| Hg4 | 1 | 0.894 0.023 0.910 | 20 | 19.363 | +0.637 | 23.42 | 1.77 |
| Sb1 | 1 | 0.913 0.544 0.827 | 15 | 11.912 | +3.088 | 8.99 | 1.29 |
| Sb2 | 1 | 0.091 0.708 0.161 | 15 | 11.913 | +3.087 | 8.95 | 1.29 |
| Sb3 | 1 | 0.762 0.373 0.994 | 15 | 11.911 | +3.089 | 8.96 | 1.29 |
| Sb4 | 1 | 0.260 0.376 0.997 | 15 | 11.915 | +3.085 | 8.99 | 1.29 |
| Sb5 | 1 | 0.590 0.212 0.162 | 15 | 11.923 | +3.077 | 9.00 | 1.29 |
| Sb6 | 1 | 0.755 0.377 0.495 | 15 | 11.912 | +3.088 | 8.97 | 1.29 |
| Sb7 | 1 | 0.424 0.043 0.329 | 15 | 11.913 | +3.087 | 8.96 | 1.29 |
| Sb8 | 1 | 0.925 0.043 0.329 | 15 | 11.920 | +3.080 | 8.99 | 1.29 |
| Sb9 | 1 | 0.255 0.873 0.494 | 15 | 11.910 | +3.090 | 8.97 | 1.29 |
| Sb10 | 1 | 0.414 0.040 0.828 | 15 | 11.906 | +3.094 | 8.94 | 1.29 |
| Sb11 | 1 | 0.085 0.712 0.663 | 15 | 11.902 | +3.098 | 8.94 | 1.29 |
| Sb12 | 1 | 0.584 0.706 0.662 | 15 | 11.905 | +3.095 | 8.95 | 1.29 |
| O1 | 1 | 0.011 0.304 0.994 | 6 | 7.264 | -1.264 | 13.29 | 1.47 |
| O2 | 1 | 0.998 0.696 0.995 | 6 | 7.253 | -1.253 | 12.58 | 1.44 |
| O3 | 1 | 0.271 0.568 0.125 | 6 | 7.273 | -1.273 | 12.43 | 1.44 |
| O4 | 1 | 0.750 0.429 0.864 | 6 | 7.295 | -1.295 | 15.18 | 1.54 |
| O5 | 1 | 0.152 0.451 0.870 | 6 | 7.254 | -1.254 | 13.77 | 1.49 |
| O6 | 1 | 0.886 0.561 0.129 | 6 | 7.279 | -1.279 | 12.72 | 1.45 |
| O7 | 1 | 0.515 0.447 0.002 | 6 | 7.268 | -1.268 | 13.13 | 1.46 |
| O8 | 1 | 0.497 0.058 0.996 | 6 | 7.257 | -1.257 | 12.57 | 1.44 |
| O9 | 1 | 0.254 0.193 0.865 | 6 | 7.292 | -1.292 | 14.95 | 1.53 |
| O10 | 1 | 0.773 0.311 0.124 | 6 | 7.271 | -1.271 | 12.43 | 1.44 |
| O11 | 1 | 0.378 0.324 0.133 | 6 | 7.260 | -1.260 | 12.75 | 1.45 |
| O12 | 1 | 0.650 0.175 0.869 | 6 | 7.261 | -1.261 | 13.68 | 1.48 |
| O13 | 1 | 0.673 0.971 0.328 | 6 | 7.291 | -1.291 | 13.26 | 1.47 |
| O14 | 1 | 0.685 0.366 0.328 | 6 | 7.267 | -1.267 | 13.21 | 1.47 |
| O15 | 1 | 0.932 0.233 0.456 | 6 | 7.306 | -1.306 | 13.66 | 1.48 |
| O16 | 1 | 0.416 0.108 0.202 | 6 | 7.263 | -1.263 | 12.18 | 1.43 |
| O17 | 1 | 0.795 0.089 0.189 | 6 | 7.238 | -1.238 | 12.38 | 1.44 |
| O18 | 1 | 0.546 0.231 0.460 | 6 | 7.304 | -1.304 | 13.73 | 1.49 |
| O19 | 1 | 0.171 0.115 0.325 | 6 | 7.277 | -1.277 | 13.46 | 1.48 |
| O20 | 1 | 0.181 0.722 0.327 | 6 | 7.273 | -1.273 | 12.74 | 1.45 |
| O21 | 1 | 0.912 0.849 0.202 | 6 | 7.260 | -1.260 | 12.42 | 1.44 |
| O22 | 1 | 0.430 0.981 0.456 | 6 | 7.309 | -1.309 | 13.79 | 1.49 |
| O23 | 1 | 0.046 0.985 0.460 | 6 | 7.309 | -1.309 | 13.80 | 1.49 |
| O24 | 1 | 0.297 0.856 0.189 | 6 | 7.243 | -1.243 | 12.93 | 1.46 |
| O25 | 1 | 0.334 0.642 0.664 | 6 | 7.289 | -1.289 | 14.01 | 1.50 |
| O26 | 1 | 0.340 0.028 0.661 | 6 | 7.308 | -1.308 | 14.04 | 1.50 |
| O27 | 1 | 0.592 0.897 0.792 | 6 | 7.245 | -1.245 | 12.72 | 1.45 |
| O28 | 1 | 0.073 0.763 0.525 | 6 | 7.291 | -1.291 | 14.13 | 1.50 |
| O29 | 1 | 0.468 0.764 0.529 | 6 | 7.278 | -1.278 | 13.31 | 1.47 |
| O30 | 1 | 0.197 0.904 0.790 | 6 | 7.264 | -1.264 | 14.20 | 1.50 |
| O31 | 1 | 0.835 0.779 0.665 | 6 | 7.289 | -1.289 | 14.11 | 1.50 |
| O32 | 1 | 0.840 0.389 0.662 | 6 | 7.308 | -1.308 | 13.90 | 1.49 |
| O33 | 1 | 0.571 0.516 0.527 | 6 | 7.278 | -1.278 | 13.19 | 1.47 |
| O34 | 1 | 0.093 0.654 0.794 | 6 | 7.255 | -1.255 | 12.70 | 1.45 |
| O35 | 1 | 0.697 0.642 0.789 | 6 | 7.269 | -1.269 | 14.48 | 1.51 |
| O36 | 1 | 0.970 0.519 0.534 | 6 | 7.283 | -1.283 | 13.25 | 1.47 |

For an error bar the charges were found again in r²SCAN with lighter settings: 500 eV, a 2×1×1 mesh, a grid of 90×128×150 points and no rVV10.

```
* Integrated atomic properties
# Integrable properties 1 to 4
# Id   cp   ncp   Name  Z   mult     Volume            Pop             Lap          electrons
  1    1    1      O    8   --   8.97847712E+01  9.50499795E+00  4.75335530E-01  7.25984485E+00
  2    2    2      O    8   --   8.45676345E+01  9.25536340E+00  2.65003413E+00  7.24707193E+00
  3    3    3      O    8   --   8.38597822E+01  9.22307704E+00  5.10084957E+00  7.27471458E+00
  4    4    4      O    8   --   1.02260772E+02  9.24673725E+00  7.89841929E+00  7.29566610E+00
  5    5    5      O    8   --   9.28627959E+01  9.21932208E+00 -3.85017123E-01  7.25638092E+00
  6    6    6      O    8   --   8.59217848E+01  9.23705787E+00  2.47958587E+00  7.28195141E+00
  7    7    7      O    8   --   8.86389050E+01  9.25386406E+00 -1.64773870E+00  7.26393016E+00
  8    8    8      O    8   --   8.43843251E+01  9.19198792E+00 -1.88538431E-01  7.25016150E+00
  9    9    9      O    8   --   1.00886853E+02  9.35051662E+00  1.88318429E-01  7.29484909E+00
  10   10   10     O    8   --   8.37516061E+01  9.24583467E+00  2.92860032E+00  7.27096947E+00
  11   11   11     O    8   --   8.59923953E+01  9.26691273E+00 -1.02415750E+00  7.26232424E+00
  12   12   12     O    8   --   9.22841352E+01  9.19637389E+00 -1.02860923E+00  7.26372355E+00
  13   13   13     O    8   --   8.95444490E+01  9.24054177E+00 -8.49870607E-01  7.28909679E+00
  14   14   14     O    8   --   8.87425555E+01  9.21847030E+00  9.69998341E+00  7.26050669E+00
  15   15   15     O    8   --   9.22648019E+01  9.28346450E+00 -1.81275090E+00  7.30822550E+00
  16   16   16     O    8   --   8.20638913E+01  9.20528988E+00  1.03815712E+00  7.26292484E+00
  17   17   17     O    8   --   8.34920398E+01  9.17617520E+00 -1.66191352E+00  7.23880016E+00
  18   18   18     O    8   --   9.26976628E+01  9.31698258E+00 -5.22181588E-01  7.30681952E+00
  19   19   19     O    8   --   9.06518457E+01  9.24204380E+00  1.40758273E+00  7.27388602E+00
  20   20   20     O    8   --   8.56404148E+01  9.21713987E+00 -5.52669497E-01  7.26628110E+00
  21   21   21     O    8   --   8.38557620E+01  9.25034291E+00 -2.73393023E-01  7.26226150E+00
  22   22   22     O    8   --   9.28974648E+01  9.25217811E+00  6.26141079E+00  7.31002316E+00
  23   23   23     O    8   --   9.30515157E+01  9.60446714E+00 -3.37772583E+00  7.31062565E+00
  24   24   24     O    8   --   8.73498039E+01  9.18918313E+00  3.56247157E+00  7.24578268E+00
  25   25   25     O    8   --   9.44920179E+01  9.27220084E+00  1.97934679E+00  7.28820999E+00
  26   26   26     O    8   --   9.41194161E+01  9.23183708E+00  1.06884728E+01  7.30237837E+00
  27   27   27     O    8   --   8.59114131E+01  9.24337723E+00  1.00635111E+00  7.24922448E+00
  28   28   28     O    8   --   9.51567405E+01  9.26187302E+00  4.00511586E+00  7.29079460E+00
  29   29   29     O    8   --   8.97856038E+01  9.30150111E+00 -1.85483046E+00  7.28066480E+00
  30   30   30     O    8   --   9.58598766E+01  9.22100487E+00 -1.06922516E+01  7.26711917E+00
  31   31   31     O    8   --   9.50262680E+01  9.35733910E+00  3.19117243E+00  7.28700034E+00
  32   32   32     O    8   --   9.32096336E+01  9.23827607E+00  1.24557939E+00  7.30200230E+00
  33   33   33     O    8   --   8.89381022E+01  9.29233634E+00  3.40102170E+00  7.28054864E+00
  34   34   34     O    8   --   8.54974914E+01  9.20753397E+00 -4.12771235E+00  7.25533305E+00
  35   35   35     O    8   --   9.76489852E+01  9.23552582E+00 -1.75424484E-01  7.27142959E+00
  36   36   36     O    8   --   8.94476779E+01  9.24629049E+00 -1.34944831E+01  7.28513507E+00
  37   37   37     K    19  --   1.29718355E+02  1.74045415E+01 -4.11958123E+00  8.15506609E+00
  38   38   38     K    19  --   1.28458682E+02  2.71285595E+01  6.78176040E-01  8.15910766E+00
  39   39   39     K    19  --   1.34974223E+02  1.89821280E+01  4.66150505E-01  8.15028396E+00
  40   40   40     K    19  --   1.34525721E+02  1.73597059E+01  1.18613524E+00  8.15203581E+00
  41   41   41     Ag   47  --   1.22271679E+02  4.49998927E+01 -3.73009689E+00  1.83757274E+01
  42   42   42     Ag   47  --   1.31674773E+02  4.45804733E+01 -5.82787767E+00  1.83633623E+01
  43   43   43     Sb   51  --   6.09724518E+01  4.66414357E+01  2.77133560E-01  1.19148203E+01
  44   44   44     Sb   51  --   6.06046150E+01  4.61490819E+01 -3.64507945E+00  1.19139461E+01
  45   45   45     Sb   51  --   6.06028584E+01  4.56140214E+01 -4.36838415E+00  1.19120756E+01
  46   46   46     Sb   51  --   6.08079302E+01  4.53595700E+01  7.53332838E-01  1.19172560E+01
  47   47   47     Sb   51  --   6.11196353E+01  5.00600649E+01 -4.67723741E-01  1.19259739E+01
  48   48   48     Sb   51  --   6.08151272E+01  5.19608509E+01 -1.55739336E+01  1.19137107E+01
  49   49   49     Sb   51  --   6.05946650E+01  4.60230005E+01  5.66661592E-01  1.19141033E+01
  50   50   50     Sb   51  --   6.07650401E+01  4.58302265E+01  1.80975829E+00  1.19204330E+01
  51   51   51     Sb   51  --   6.08556528E+01  4.79120350E+01 -5.21570881E-03  1.19135715E+01
  52   52   52     Sb   51  --   6.05858132E+01  4.87052822E+01 -1.22338343E+01  1.19082170E+01
  53   53   53     Sb   51  --   6.04562222E+01  4.57256932E+01 -7.09680612E-01  1.19027669E+01
  54   54   54     Sb   51  --   6.04590257E+01  4.56419812E+01  9.38351303E-01  1.19039561E+01
  55   55   55     Hg   80  --   1.62964345E+02  7.38039112E+01 -5.49003054E+00  1.93483523E+01
  56   56   56     Hg   80  --   1.51815168E+02  7.35592960E+01 -7.03757755E-01  1.93340521E+01
  57   57   57     Hg   80  --   1.41698360E+02  7.25649799E+01  4.57559678E+00  1.93054535E+01
  58   58   58     Hg   80  --   1.57883762E+02  7.27815386E+01 -8.65903358E-01  1.93552251E+01
  59   59   59     Tl   81  --   1.76285892E+02  7.50043436E+01  1.64159103E+00  1.42193918E+01
  60   60   60     Tl   81  --   1.66963055E+02  8.02006252E+01  1.93096709E+01  1.42044543E+01
------------------------------------------------------------------------------------------------
  Sum                            5.71041425E+03  1.51749066E+03  8.13571432E-12  5.80000004E+02
```

critic2 took 5.9 s, reading the grids included, with 16 threads (AMD EPYC).

Then they were found with those settings in the hybrid HSE06.

```
       N       E                     dE             d eps       ncg     rms          rms(c)
DAV:   1    -0.407054974869E+03   -0.40705E+03   -0.76458E+00  2176   0.157E+01    0.173E+00
DAV:   2    -0.407188743921E+03   -0.13377E+00   -0.10661E+00  2400   0.706E+00    0.209E+00
DAV:   3    -0.407201302230E+03   -0.12558E-01   -0.18243E-01  2048   0.255E+00    0.172E+00
DAV:   4    -0.407204386732E+03   -0.30845E-02   -0.69599E-02  1856   0.161E+00    0.140E+00
DAV:   5    -0.407206255565E+03   -0.18688E-02   -0.29109E-02  1544   0.104E+00    0.101E+00
DAV:   6    -0.407206529774E+03   -0.27421E-03   -0.97355E-03  1224   0.834E-01    0.769E-01
DAV:   7    -0.407206153970E+03    0.37580E-03   -0.19366E-03   704   0.629E-01    0.569E-01
DAV:   8    -0.407205924119E+03    0.22985E-03   -0.14340E-03   704   0.602E-01    0.426E-01
DAV:   9    -0.407205821208E+03    0.10291E-03   -0.12208E-03   704   0.525E-01    0.318E-01
DAV:  10    -0.407205798215E+03    0.22993E-04   -0.10961E-03   704   0.528E-01    0.239E-01
DAV:  11    -0.407205820610E+03   -0.22395E-04   -0.99842E-04   704   0.491E-01    0.180E-01
DAV:  12    -0.407205869760E+03   -0.49150E-04   -0.92378E-04   704   0.482E-01    0.137E-01
DAV:  13    -0.407205931121E+03   -0.61361E-04   -0.85200E-04   704   0.459E-01    0.105E-01
DAV:  14    -0.407205997624E+03   -0.66503E-04   -0.78231E-04   704   0.445E-01
   1 F= -.40720600E+03 E0= -.40720600E+03  d E =-.123850-102
```

```
* Integrated atomic properties
# Integrable properties 1 to 4
# Id   cp   ncp   Name  Z   mult     Volume            Pop             Lap          electrons
  1    1    1      O    8   --   8.99985763E+01  9.51541702E+00  6.50533722E-01  7.26996538E+00
  2    2    2      O    8   --   8.48881129E+01  9.26822008E+00  2.68921380E+00  7.25961289E+00
  3    3    3      O    8   --   8.40991905E+01  9.23343437E+00  4.63716516E+00  7.28465065E+00
  4    4    4      O    8   --   1.02359794E+02  9.25261963E+00  7.86266477E+00  7.30122506E+00
  5    5    5      O    8   --   9.31934369E+01  9.23240795E+00 -4.41823511E-01  7.26911480E+00
  6    6    6      O    8   --   8.61706999E+01  9.24847539E+00  2.93247093E+00  7.29294763E+00
  7    7    7      O    8   --   8.89298936E+01  9.26665511E+00 -1.57709909E+00  7.27634824E+00
  8    8    8      O    8   --   8.47144076E+01  9.20503551E+00  1.77757066E-01  7.26283403E+00
  9    9    9      O    8   --   1.00954544E+02  9.35595396E+00 -3.49056861E-02  7.29995895E+00
  10   10   10     O    8   --   8.39944013E+01  9.25666939E+00  2.86013029E+00  7.28135769E+00
  11   11   11     O    8   --   8.62112018E+01  9.27610442E+00 -9.11680976E-01  7.27108385E+00
  12   12   12     O    8   --   9.25777257E+01  9.20839224E+00 -1.00257688E+00  7.27534986E+00
  13   13   13     O    8   --   8.97322269E+01  9.25005332E+00 -5.98308553E-01  7.29821183E+00
  14   14   14     O    8   --   8.90470142E+01  9.22922868E+00  1.00520388E+01  7.27086560E+00
  15   15   15     O    8   --   9.22487750E+01  9.28857300E+00 -1.70404311E+00  7.31288612E+00
  16   16   16     O    8   --   8.23439773E+01  9.21640593E+00  1.09379462E+00  7.27365823E+00
  17   17   17     O    8   --   8.38423168E+01  9.19092955E+00 -1.69456792E+00  7.25315243E+00
  18   18   18     O    8   --   9.26908759E+01  9.32178032E+00 -1.54917118E-01  7.31119915E+00
  19   19   19     O    8   --   9.08272836E+01  9.25044254E+00  1.37864032E+00  7.28188449E+00
  20   20   20     O    8   --   8.58491692E+01  9.22756295E+00 -4.84096331E-01  7.27626744E+00
  21   21   21     O    8   --   8.41879156E+01  9.26333666E+00 -3.79938464E-01  7.27494361E+00
  22   22   22     O    8   --   9.28728442E+01  9.25729082E+00  6.48772033E+00  7.31469010E+00
  23   23   23     O    8   --   9.30176578E+01  9.60939264E+00 -3.34714839E+00  7.31528316E+00
  24   24   24     O    8   --   8.77002635E+01  9.20398314E+00  3.38011331E+00  7.26023161E+00
  25   25   25     O    8   --   9.46494582E+01  9.27968654E+00  1.98478175E+00  7.29540259E+00
  26   26   26     O    8   --   9.40366407E+01  9.23706707E+00  1.09173427E+01  7.30713189E+00
  27   27   27     O    8   --   8.61886292E+01  9.25556233E+00  1.87303981E+00  7.26108142E+00
  28   28   28     O    8   --   9.53689640E+01  9.27109545E+00  4.28467002E+00  7.29969751E+00
  29   29   29     O    8   --   8.99116416E+01  9.30943205E+00 -1.94532455E+00  7.28822795E+00
  30   30   30     O    8   --   9.60555541E+01  9.23043987E+00 -1.03428837E+01  7.27624781E+00
  31   31   31     O    8   --   9.52129216E+01  9.36518718E+00  3.11853814E+00  7.29461945E+00
  32   32   32     O    8   --   9.31364005E+01  9.24345865E+00  1.78191069E+00  7.30669589E+00
  33   33   33     O    8   --   8.90672203E+01  9.29982604E+00  3.33996874E+00  7.28766551E+00
  34   34   34     O    8   --   8.57995304E+01  9.22044038E+00 -3.89976043E+00  7.26789522E+00
  35   35   35     O    8   --   9.78433299E+01  9.24428768E+00 -4.02285854E-01  7.27991277E+00
  36   36   36     O    8   --   8.96080302E+01  9.25541780E+00 -1.25340524E+01  7.29385423E+00
  37   37   37     K    19  --   1.30161478E+02  1.74001522E+01 -4.30970133E+00  8.15155974E+00
  38   38   38     K    19  --   1.28838040E+02  2.71251573E+01  3.80049138E-01  8.15578703E+00
  39   39   39     K    19  --   1.35443646E+02  1.89777148E+01  5.25628675E-01  8.14652370E+00
  40   40   40     K    19  --   1.34979503E+02  1.73551573E+01  1.17287168E+00  8.14825946E+00
  41   41   41     Ag   47  --   1.21961271E+02  4.50008183E+01 -4.11101341E+00  1.83767456E+01
  42   42   42     Ag   47  --   1.31014422E+02  4.45726520E+01 -5.63517818E+00  1.83558921E+01
  43   43   43     Sb   51  --   6.07625625E+01  4.66311395E+01  2.21959369E-01  1.19047575E+01
  44   44   44     Sb   51  --   6.04044646E+01  4.61394135E+01 -3.97163551E+00  1.19046418E+01
  45   45   45     Sb   51  --   6.03909522E+01  4.56040663E+01 -4.56453601E+00  1.19022862E+01
  46   46   46     Sb   51  --   6.05849112E+01  4.53490690E+01  8.97380745E-01  1.19068708E+01
  47   47   47     Sb   51  --   6.08874917E+01  5.00490491E+01 -5.19855076E-01  1.19150541E+01
  48   48   48     Sb   51  --   6.06339691E+01  5.19515076E+01 -1.62764635E+01  1.19041888E+01
  49   49   49     Sb   51  --   6.03948706E+01  4.60128554E+01  2.58195272E-01  1.19041099E+01
  50   50   50     Sb   51  --   6.05568050E+01  4.58196854E+01  2.16323620E+00  1.19100608E+01
  51   51   51     Sb   51  --   6.06712625E+01  4.79025259E+01 -4.41998425E-02  1.19039932E+01
  52   52   52     Sb   51  --   6.03971871E+01  4.86960989E+01 -1.26369448E+01  1.18990808E+01
  53   53   53     Sb   51  --   6.02687597E+01  4.57164367E+01 -1.13739868E+00  1.18936845E+01
  54   54   54     Sb   51  --   6.02672253E+01  4.56323965E+01  1.17658928E+00  1.18945236E+01
  55   55   55     Hg   80  --   1.61882598E+02  7.37731971E+01 -5.15652649E+00  1.93188824E+01
  56   56   56     Hg   80  --   1.51016032E+02  7.35284483E+01 -2.22783716E+00  1.93043976E+01
  57   57   57     Hg   80  --   1.40847025E+02  7.25310197E+01  5.08445982E+00  1.92724397E+01
  58   58   58     Hg   80  --   1.56692757E+02  7.27471225E+01 -2.86166704E-01  1.93219948E+01
  59   59   59     Tl   81  --   1.75803072E+02  7.49724294E+01  1.08699438E+00  1.41891793E+01
  60   60   60     Tl   81  --   1.66223317E+02  8.01636977E+01  1.78630101E+01  1.41689359E+01
------------------------------------------------------------------------------------------------
  Sum                            5.71041425E+03  1.51749208E+03 -1.67688086E-12  5.80000004E+02
```

The error bar is the root of the sum of the squares of the two changes in each element's mean. It covers the settings and the choice between these two functionals, and not the choice of how to divide space.

| Element | First run (e) | Lighter settings (e) | HSE06 (e) | ± |
| --- | --- | --- | --- | --- |
| K | +0.846 | +0.846 | +0.849 | 0.004 |
| Tl | +0.785 | +0.788 | +0.821 | 0.033 |
| Ag | +0.633 | +0.630 | +0.634 | 0.004 |
| Hg | +0.660 | +0.664 | +0.696 | 0.032 |
| Sb | +3.088 | +3.087 | +3.096 | 0.010 |
| O | -1.276 | -1.275 | -1.285 | 0.009 |

Hirshfeld's rule divides space otherwise. It shares the density at each point among the atoms in proportion to their free, neutral densities, and usually gives smaller charges. Here it was applied to the smooth valence density of the first run.

```
* Integrated atomic properties
# Integrable properties 1 to 4
# Id   cp   ncp   Name  Z   mult     Volume            Pop             Lap          electrons
  1    1    1      O    8   --   5.53179133E+01  8.31737371E+00 -2.43946006E+00  6.32116647E+00
  2    2    2      O    8   --   5.49334591E+01  8.32515338E+00 -2.39799525E+00  6.33145164E+00
  3    3    3      O    8   --   5.37379556E+01  8.34205561E+00 -2.46988611E+00  6.32682414E+00
  4    4    4      O    8   --   6.03511102E+01  8.34745970E+00 -2.41938958E+00  6.34411875E+00
  5    5    5      O    8   --   5.67579877E+01  8.29823311E+00 -2.43583898E+00  6.32929074E+00
  6    6    6      O    8   --   5.44509141E+01  8.35556760E+00 -2.50502115E+00  6.32923915E+00
  7    7    7      O    8   --   5.51276568E+01  8.31398755E+00 -2.46811333E+00  6.32416800E+00
  8    8    8      O    8   --   5.48035798E+01  8.31035580E+00 -2.39571849E+00  6.33553431E+00
  9    9    9      O    8   --   5.99940524E+01  8.34994956E+00 -2.42179459E+00  6.34519818E+00
  10   10   10     O    8   --   5.34705443E+01  8.31142453E+00 -2.46098725E+00  6.32387393E+00
  11   11   11     O    8   --   5.44929377E+01  8.31476962E+00 -2.42797874E+00  6.32001233E+00
  12   12   12     O    8   --   5.66246176E+01  8.32826930E+00 -2.44165452E+00  6.33347435E+00
  13   13   13     O    8   --   5.60702631E+01  8.33547104E+00 -2.48497564E+00  6.33665790E+00
  14   14   14     O    8   --   5.55177078E+01  8.46627990E+00 -2.47871507E+00  6.31743603E+00
  15   15   15     O    8   --   5.68817134E+01  8.34786174E+00 -2.49514835E+00  6.34332620E+00
  16   16   16     O    8   --   5.25083490E+01  8.35796815E+00 -2.44695953E+00  6.32182370E+00
  17   17   17     O    8   --   5.39737682E+01  8.33031296E+00 -2.41478228E+00  6.31668361E+00
  18   18   18     O    8   --   5.71348776E+01  8.35182861E+00 -2.49100233E+00  6.34872686E+00
  19   19   19     O    8   --   5.64606924E+01  8.30396490E+00 -2.44460807E+00  6.32952447E+00
  20   20   20     O    8   --   5.39592022E+01  8.28896141E+00 -2.50010118E+00  6.31656364E+00
  21   21   21     O    8   --   5.37350477E+01  8.29208336E+00 -2.45368404E+00  6.32251513E+00
  22   22   22     O    8   --   5.69596895E+01  8.32174446E+00 -2.49357491E+00  6.34357527E+00
  23   23   23     O    8   --   5.71581595E+01  8.34606682E+00 -2.49882893E+00  6.34737737E+00
  24   24   24     O    8   --   5.62400054E+01  8.33729537E+00 -2.40911010E+00  6.32471773E+00
  25   25   25     O    8   --   5.87003563E+01  8.37222450E+00 -2.40963362E+00  6.35137779E+00
  26   26   26     O    8   --   5.75571984E+01  8.37514066E+00 -2.49152081E+00  6.34951930E+00
  27   27   27     O    8   --   5.42963349E+01  8.32851731E+00 -2.44394921E+00  6.31355935E+00
  28   28   28     O    8   --   5.81752704E+01  8.33532176E+00 -2.47520250E+00  6.33442788E+00
  29   29   29     O    8   --   5.60691340E+01  8.30370254E+00 -2.45482814E+00  6.33082678E+00
  30   30   30     O    8   --   5.90991210E+01  8.31322556E+00 -2.38532683E+00  6.33583515E+00
  31   31   31     O    8   --   5.85315128E+01  8.40086164E+00 -2.41474838E+00  6.35255491E+00
  32   32   32     O    8   --   5.73176967E+01  8.36622957E+00 -2.49044993E+00  6.34972561E+00
  33   33   33     O    8   --   5.53509502E+01  8.31697308E+00 -2.46515726E+00  6.32429927E+00
  34   34   34     O    8   --   5.40992907E+01  8.33754511E+00 -2.44490739E+00  6.32025839E+00
  35   35   35     O    8   --   6.02679712E+01  8.33493441E+00 -2.36207542E+00  6.33946458E+00
  36   36   36     O    8   --   5.56817767E+01  8.34352049E+00 -2.50563534E+00  6.33069083E+00
  37   37   37     K    19  --   1.69501966E+02  1.88001697E+01  2.05299187E+00  8.75060167E+00
  38   38   38     K    19  --   1.69910850E+02  2.02440572E+01  2.03207596E+00  8.75450604E+00
  39   39   39     K    19  --   1.78885722E+02  1.82630924E+01  1.95820251E+00  8.71314039E+00
  40   40   40     K    19  --   1.78241262E+02  1.87938009E+01  1.95696126E+00  8.71431448E+00
  41   41   41     Ag   47  --   1.38977837E+02  4.57566907E+01  8.93038627E-01  1.87242682E+01
  42   42   42     Ag   47  --   1.46367183E+02  4.51271472E+01  7.42352648E-01  1.86737073E+01
  43   43   43     Sb   51  --   1.41778503E+02  4.86767692E+01  6.03479076E+00  1.43358480E+01
  44   44   44     Sb   51  --   1.35718637E+02  5.11177153E+01  6.10199776E+00  1.43478436E+01
  45   45   45     Sb   51  --   1.39323248E+02  5.16537352E+01  6.04103504E+00  1.43378452E+01
  46   46   46     Sb   51  --   1.39101549E+02  4.87393567E+01  6.04034064E+00  1.43392618E+01
  47   47   47     Sb   51  --   1.35239683E+02  4.89691071E+01  6.10427643E+00  1.43509065E+01
  48   48   48     Sb   51  --   1.39313741E+02  4.83448159E+01  5.90809741E+00  1.43123636E+01
  49   49   49     Sb   51  --   1.38115438E+02  4.86136105E+01  5.96941982E+00  1.43275531E+01
  50   50   50     Sb   51  --   1.37343493E+02  4.88351183E+01  5.94694893E+00  1.43288310E+01
  51   51   51     Sb   51  --   1.39294867E+02  4.88771571E+01  5.88757151E+00  1.43122109E+01
  52   52   52     Sb   51  --   1.41629495E+02  5.31242060E+01  6.05520068E+00  1.43376099E+01
  53   53   53     Sb   51  --   1.41693959E+02  4.99844153E+01  6.04328534E+00  1.43301331E+01
  54   54   54     Sb   51  --   1.41367182E+02  5.81219093E+01  6.03035305E+00  1.43310214E+01
  55   55   55     Hg   80  --   1.69347845E+02  1.77218496E+02  7.36686331E-01  1.95855460E+01
  56   56   56     Hg   80  --   1.63423121E+02  7.57588535E+01  7.99500606E-01  1.96118611E+01
  57   57   57     Hg   80  --   1.54442641E+02  7.63513274E+01  9.00359913E-01  1.96042717E+01
  58   58   58     Hg   80  --   1.64470230E+02  7.36324914E+01  7.05138896E-01  1.95857631E+01
  59   59   59     Tl   81  --   1.96093731E+02  7.56843846E+01  1.64066027E+00  1.46705503E+01
  60   60   60     Tl   81  --   1.89023246E+02  7.50179352E+01  1.65747703E+00  1.46542255E+01
------------------------------------------------------------------------------------------------
  Sum                            5.71041425E+03  1.62582900E+03 -1.31170734E-08  5.80000004E+02
```

critic2 took 20.5 s, reading the grids included, with 16 threads (AMD EPYC).

| Element | Valence | Mean N | Hirshfeld charge (e) | Bader charge (e) |
| --- | --- | --- | --- | --- |
| K | 9 | 8.733 | +0.267 | +0.846 |
| Tl | 15 | 14.662 | +0.338 | +0.785 |
| Ag | 19 | 18.699 | +0.301 | +0.633 |
| Hg | 20 | 19.597 | +0.403 | +0.660 |
| Sb | 15 | 14.333 | +0.667 | +3.088 |
| O | 6 | 6.332 | -0.332 | -1.276 |

The nominal charges are oxidation states that were assumed with the composition, and not calculated, so they need not be this structure's. Against them the mean Bader charges are K +0.85 for +1 (85%), Tl +0.79 for +1 (79%), Ag +0.63 for +1 (63%), Hg +0.66 for +1 (66%), Sb +3.09 for +5 (62%) and O -1.28 for -2 (64%).

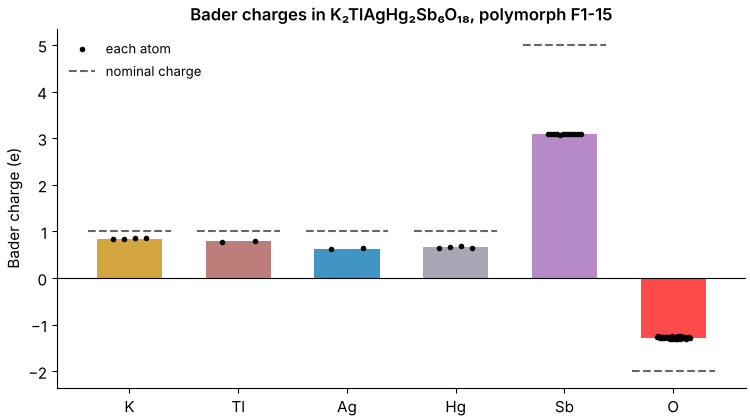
The Bader charge of each atom (dots) and each element's mean (bars), with the assumed nominal charges (dashed).

Neighbours are pairs with no third atom in the sphere that they span, and within 1.2 times either atom's nearest distance, with each distance scaled by the two covalent radii. A contact with under a fifth of the density of the densest one between the same elements is left out, as is one whose line dips twice. Along each pair's straight line the density of all electrons was interpolated, and its least value found. That lies close to the bond critical point of an unbent bond. It is low where closed shells touch, and higher where electrons are shared. Its place divides the distance into two radii.

| Pair | Distance (Å) | In the cell | Least density (e/Å³) | First radius (Å) | Second radius (Å) |
| --- | --- | --- | --- | --- | --- |
| Sb1–O35 | 1.948 | 1 | 0.898 | 0.99 | 0.95 |
| Sb10–O30 | 1.950 | 1 | 0.894 | 0.99 | 0.96 |
| Sb4–O9 | 1.953 | 1 | 0.880 | 1.02 | 0.94 |
| Sb3–O4 | 1.955 | 1 | 0.878 | 1.00 | 0.96 |
| Sb10–O9 | 1.959 | 1 | 0.869 | 1.00 | 0.96 |
| Sb12–O35 | 1.964 | 1 | 0.863 | 1.00 | 0.96 |
| Sb4–O1 | 1.965 | 1 | 0.861 | 1.00 | 0.96 |
| Sb8–O15 | 1.965 | 1 | 0.864 | 1.00 | 0.96 |
| Sb2–O20 | 1.966 | 1 | 0.861 | 1.00 | 0.96 |
| Sb7–O22 | 1.966 | 1 | 0.860 | 1.00 | 0.96 |
| Sb1–O4 | 1.967 | 1 | 0.854 | 1.00 | 0.96 |
| Sb11–O30 | 1.967 | 1 | 0.856 | 1.00 | 0.96 |
| Sb12–O25 | 1.968 | 1 | 0.856 | 1.00 | 0.96 |
| Sb2–O3 | 1.969 | 1 | 0.851 | 1.00 | 0.96 |
| Sb2–O2 | 1.971 | 1 | 0.850 | 1.01 | 0.97 |
| Sb5–O16 | 1.972 | 1 | 0.846 | 1.01 | 0.97 |
| Sb11–O25 | 1.972 | 1 | 0.851 | 1.01 | 0.97 |
| Sb5–O10 | 1.973 | 1 | 0.850 | 1.01 | 0.97 |
| Sb6–O36 | 1.974 | 1 | 0.846 | 1.01 | 0.97 |
| Sb8–O23 | 1.974 | 1 | 0.847 | 1.01 | 0.97 |
| Sb3–O1 | 1.975 | 1 | 0.846 | 1.01 | 0.97 |
| Sb4–O3 | 1.975 | 1 | 0.845 | 1.01 | 0.97 |
| Sb11–O31 | 1.975 | 1 | 0.836 | 1.01 | 0.97 |
| Sb7–O18 | 1.976 | 1 | 0.844 | 1.01 | 0.97 |
| Sb7–O16 | 1.976 | 1 | 0.840 | 1.01 | 0.97 |
| Sb12–O31 | 1.977 | 1 | 0.839 | 1.01 | 0.97 |
| Sb5–O8 | 1.978 | 1 | 0.839 | 1.03 | 0.95 |
| Sb5–O14 | 1.978 | 1 | 0.843 | 1.01 | 0.97 |
| Sb1–O32 | 1.979 | 1 | 0.835 | 1.01 | 0.97 |
| Sb1–O34 | 1.980 | 1 | 0.838 | 1.01 | 0.97 |
| Sb6–O18 | 1.980 | 1 | 0.829 | 1.01 | 0.97 |
| Sb7–O13 | 1.980 | 1 | 0.831 | 1.01 | 0.97 |
| Sb9–O20 | 1.980 | 1 | 0.830 | 1.01 | 0.97 |
| Sb10–O27 | 1.980 | 1 | 0.830 | 1.01 | 0.97 |
| Sb3–O7 | 1.982 | 1 | 0.830 | 1.01 | 0.97 |
| Sb6–O15 | 1.982 | 1 | 0.828 | 1.01 | 0.97 |
| Sb6–O33 | 1.982 | 1 | 0.835 | 1.01 | 0.97 |
| Sb10–O26 | 1.983 | 1 | 0.827 | 1.01 | 0.97 |
| Sb2–O21 | 1.984 | 1 | 0.828 | 1.01 | 0.97 |
| Sb9–O28 | 1.984 | 1 | 0.834 | 1.01 | 0.97 |
| Sb10–O8 | 1.984 | 1 | 0.822 | 1.01 | 0.97 |
| Sb9–O29 | 1.985 | 1 | 0.826 | 1.01 | 0.97 |
| Sb1–O2 | 1.986 | 1 | 0.820 | 1.01 | 0.97 |
| Sb2–O6 | 1.986 | 1 | 0.821 | 1.01 | 0.97 |
| Sb3–O10 | 1.986 | 1 | 0.821 | 1.01 | 0.97 |
| Sb9–O26 | 1.986 | 1 | 0.823 | 1.03 | 0.95 |
| Sb9–O22 | 1.986 | 1 | 0.819 | 1.01 | 0.97 |
| Sb5–O11 | 1.987 | 1 | 0.824 | 1.01 | 0.97 |
| Sb6–O32 | 1.987 | 1 | 0.820 | 1.01 | 0.97 |
| Sb8–O21 | 1.988 | 1 | 0.817 | 1.01 | 0.97 |
| Sb8–O13 | 1.988 | 1 | 0.821 | 1.01 | 0.97 |
| Sb8–O19 | 1.988 | 1 | 0.821 | 1.01 | 0.97 |
| Sb9–O23 | 1.988 | 1 | 0.813 | 1.01 | 0.97 |
| Sb3–O6 | 1.990 | 1 | 0.815 | 1.01 | 0.98 |
| Sb4–O7 | 1.992 | 1 | 0.815 | 1.02 | 0.98 |
| Sb6–O14 | 1.992 | 1 | 0.812 | 1.02 | 0.98 |
| Sb11–O36 | 1.992 | 1 | 0.807 | 1.02 | 0.98 |
| Sb11–O34 | 1.992 | 1 | 0.807 | 1.02 | 0.98 |
| Sb12–O27 | 1.994 | 1 | 0.800 | 1.02 | 0.98 |
| Sb4–O11 | 1.995 | 1 | 0.810 | 1.02 | 0.98 |
| Sb12–O33 | 1.999 | 1 | 0.799 | 1.02 | 0.98 |
| Sb11–O28 | 2.000 | 1 | 0.803 | 1.02 | 0.98 |
| Sb7–O19 | 2.001 | 1 | 0.801 | 1.02 | 0.98 |
| Sb12–O29 | 2.001 | 1 | 0.798 | 1.02 | 0.98 |
| Sb2–O24 | 2.010 | 1 | 0.785 | 1.03 | 0.98 |
| Sb3–O12 | 2.011 | 1 | 0.782 | 1.03 | 0.99 |
| Sb7–O24 | 2.015 | 1 | 0.774 | 1.03 | 0.99 |
| Sb8–O17 | 2.022 | 1 | 0.766 | 1.03 | 0.99 |
| Sb5–O17 | 2.028 | 1 | 0.754 | 1.03 | 0.99 |
| Sb4–O5 | 2.032 | 1 | 0.744 | 1.04 | 1.00 |
| Sb10–O12 | 2.037 | 1 | 0.734 | 1.04 | 1.00 |
| Sb1–O5 | 2.059 | 1 | 0.703 | 1.05 | 1.01 |
| Hg1–Hg2 | 2.565 | 1 | 0.528 | 1.28 | 1.28 |
| Hg3–Hg4 | 2.598 | 1 | 0.491 | 1.30 | 1.30 |
| Hg4–O27 | 2.326 | 1 | 0.412 | 1.23 | 1.09 |
| Ag1–Hg4 | 2.883 | 1 | 0.231 | 1.38 | 1.50 |
| Ag1–Hg3 | 2.897 | 1 | 0.221 | 1.39 | 1.51 |
| Ag2–O33 | 2.436 | 1 | 0.276 | 1.27 | 1.17 |
| Ag1–O19 | 2.529 | 1 | 0.227 | 1.32 | 1.21 |
| Ag2–O11 | 2.542 | 1 | 0.219 | 1.32 | 1.22 |
| Ag2–O14 | 2.545 | 1 | 0.220 | 1.32 | 1.22 |
| Ag2–O29 | 2.571 | 1 | 0.208 | 1.34 | 1.23 |
| Ag1–O16 | 2.572 | 1 | 0.209 | 1.34 | 1.23 |
| Ag1–O10 | 2.620 | 1 | 0.189 | 1.36 | 1.26 |
| Ag1–O11 | 2.630 | 1 | 0.183 | 1.37 | 1.26 |
| Tl2–Ag2 | 2.970 | 1 | 0.193 | 1.54 | 1.43 |
| Tl1–Ag2 | 2.993 | 1 | 0.185 | 1.56 | 1.44 |
| Tl2–Ag1 | 3.032 | 1 | 0.171 | 1.58 | 1.46 |
| K3–O9 | 2.556 | 1 | 0.172 | 1.30 | 1.25 |
| K2–O31 | 2.562 | 1 | 0.171 | 1.31 | 1.26 |
| K4–O4 | 2.576 | 1 | 0.165 | 1.31 | 1.26 |
| K1–O25 | 2.581 | 1 | 0.163 | 1.32 | 1.26 |
| K3–O32 | 2.604 | 1 | 0.157 | 1.33 | 1.28 |
| K4–O26 | 2.612 | 1 | 0.154 | 1.33 | 1.28 |
| K1–O18 | 2.617 | 1 | 0.152 | 1.33 | 1.28 |
| K1–O15 | 2.629 | 1 | 0.147 | 1.34 | 1.29 |
| K4–O32 | 2.644 | 1 | 0.144 | 1.35 | 1.30 |
| K2–O22 | 2.647 | 1 | 0.142 | 1.35 | 1.30 |
| K4–O12 | 2.650 | 1 | 0.142 | 1.35 | 1.30 |
| K3–O23 | 2.651 | 1 | 0.142 | 1.35 | 1.30 |
| K2–O23 | 2.655 | 1 | 0.140 | 1.35 | 1.30 |
| K3–O26 | 2.655 | 1 | 0.140 | 1.35 | 1.30 |
| K2–O28 | 2.658 | 1 | 0.138 | 1.36 | 1.30 |
| K2–O29 | 2.660 | 1 | 0.138 | 1.36 | 1.30 |
| K1–O33 | 2.664 | 1 | 0.136 | 1.36 | 1.31 |
| K4–O18 | 2.667 | 1 | 0.137 | 1.36 | 1.31 |
| K4–O22 | 2.671 | 1 | 0.136 | 1.36 | 1.31 |
| K3–O5 | 2.686 | 1 | 0.131 | 1.37 | 1.32 |
| K3–O15 | 2.704 | 1 | 0.127 | 1.38 | 1.32 |
| K1–O36 | 2.719 | 1 | 0.122 | 1.39 | 1.33 |
| K2–O13 | 2.756 | 1 | 0.112 | 1.41 | 1.35 |
| K1–O19 | 2.769 | 1 | 0.108 | 1.41 | 1.36 |
| K2–Tl1 | 3.302 | 1 | 0.070 | 1.52 | 1.78 |
| K1–Tl2 | 3.347 | 1 | 0.062 | 1.54 | 1.81 |
| K1–K3 | 3.406 | 1 | 0.027 | 1.70 | 1.70 |
| K1–K4 | 3.421 | 1 | 0.027 | 1.71 | 1.71 |
| K2–K4 | 3.427 | 1 | 0.026 | 1.71 | 1.71 |
| K2–K3 | 3.473 | 1 | 0.024 | 1.74 | 1.74 |
| K3–K4 | 3.604 | 1 | 0.021 | 1.80 | 1.80 |

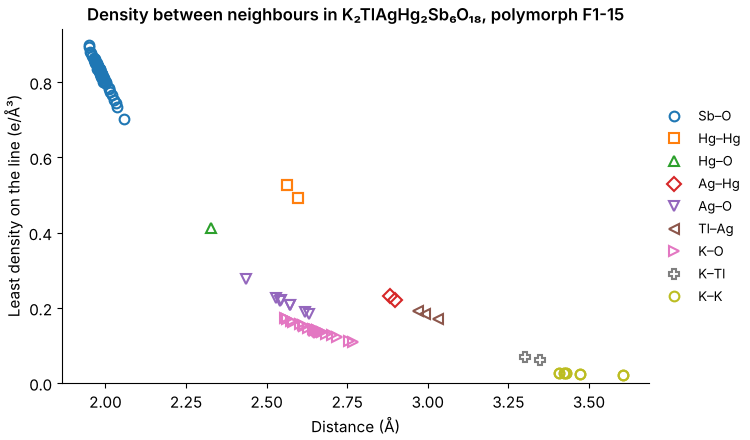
The least electron density on the straight line between each pair of neighbours, against their distance.

This is the density in e/Å³ along the densest contact of each pair of elements, against the share of the way from the first atom to the second.

| Share | Sb–O, 1.95 Å | Hg–Hg, 2.56 Å | Hg–O, 2.33 Å | Ag–Hg, 2.88 Å | Ag–O, 2.44 Å | Tl–Ag, 2.97 Å | K–O, 2.56 Å | K–Tl, 3.30 Å | K–K, 3.41 Å |
| --- | --- | --- | --- | --- | --- | --- | --- | --- | --- |
| 0.15 | 38.4 | 28.5 | 40.9 | 14.9 | 19.3 | 18.7 | 5.36 | 3.86 | 3.73 |
| 0.20 | 25.2 | 12.3 | 16.3 | 7.31 | 12 | 7.67 | 3.73 | 2.25 | 2.08 |
| 0.25 | 13.9 | 5.64 | 8.25 | 3.01 | 6.07 | 3.05 | 2.45 | 1.05 | 0.942 |
| 0.30 | 6.59 | 2.6 | 4.02 | 1.27 | 2.8 | 1.32 | 1.39 | 0.454 | 0.396 |
| 0.35 | 3.09 | 1.33 | 1.98 | 0.597 | 1.3 | 0.654 | 0.736 | 0.197 | 0.164 |
| 0.40 | 1.62 | 0.802 | 1.03 | 0.336 | 0.653 | 0.371 | 0.39 | 0.0984 | 0.0709 |
| 0.45 | 1.06 | 0.587 | 0.608 | 0.244 | 0.377 | 0.243 | 0.227 | 0.0706 | 0.0359 |
| 0.50 | 0.902 | 0.528 | 0.438 | 0.235 | 0.282 | 0.195 | 0.173 | 0.0808 | 0.0269 |
| 0.55 | 0.952 | 0.585 | 0.419 | 0.291 | 0.293 | 0.207 | 0.195 | 0.123 | 0.035 |
| 0.60 | 1.18 | 0.799 | 0.52 | 0.439 | 0.392 | 0.291 | 0.29 | 0.213 | 0.0689 |
| 0.65 | 1.58 | 1.33 | 0.768 | 0.776 | 0.614 | 0.522 | 0.489 | 0.398 | 0.16 |
| 0.70 | 2.23 | 2.6 | 1.25 | 1.56 | 1.05 | 1.11 | 0.882 | 0.812 | 0.39 |
| 0.75 | 3.2 | 5.65 | 2.12 | 3.52 | 1.86 | 2.65 | 1.63 | 1.9 | 0.934 |
| 0.80 | 4.54 | 12.3 | 3.55 | 8.39 | 3.26 | 6.58 | 2.98 | 5.07 | 2.07 |
| 0.85 | 6.22 | 28.5 | 5.61 | 19.7 | 5.39 | 14.1 | 5.15 | 13.9 | 3.72 |

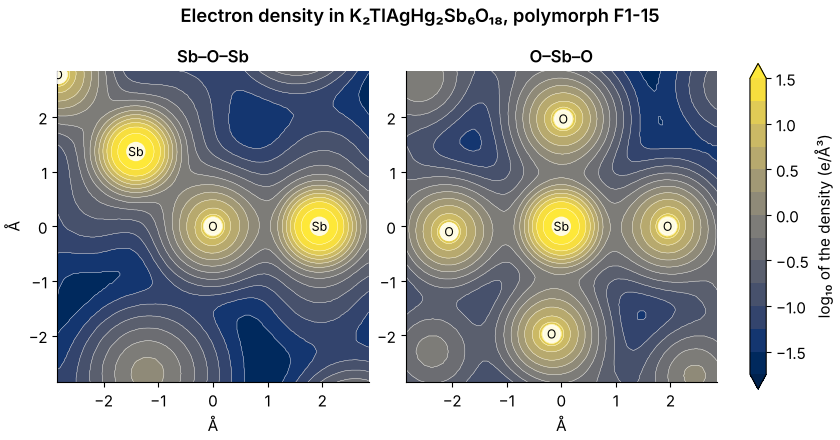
The density of all electrons in planes through Sb–O–Sb and O–Sb–O, with contours a quarter of a decade apart. Atoms within 0.35 Å of a plane are labelled.

The electron localisation function, ELF, is near 1 where electrons pair, 0.5 in a uniform gas, and near 0 between closed shells. It was found from the smooth valence orbitals on a grid of 48×64×80 points, so it is only qualitative near a nucleus, and means nothing inside the cores. These are its values along the same lines.

| Share | Sb–O | Hg–Hg | Hg–O | Ag–Hg | Ag–O | Tl–Ag | K–O | K–Tl | K–K |
| --- | --- | --- | --- | --- | --- | --- | --- | --- | --- |
| 0.25 | 0.04 | 0.53 | 0.59 | 0.54 | 0.61 | 0.23 | 0.87 | 0.85 | 0.85 |
| 0.30 | 0.12 | 0.44 | 0.53 | 0.40 | 0.52 | 0.37 | 0.85 | 0.72 | 0.74 |
| 0.35 | 0.20 | 0.36 | 0.43 | 0.25 | 0.38 | 0.42 | 0.75 | 0.35 | 0.48 |
| 0.40 | 0.27 | 0.30 | 0.31 | 0.16 | 0.22 | 0.36 | 0.42 | 0.07 | 0.14 |
| 0.45 | 0.32 | 0.30 | 0.18 | 0.13 | 0.11 | 0.25 | 0.12 | 0.03 | 0.02 |
| 0.50 | 0.38 | 0.31 | 0.12 | 0.16 | 0.07 | 0.15 | 0.04 | 0.08 | 0.01 |
| 0.55 | 0.52 | 0.29 | 0.17 | 0.24 | 0.14 | 0.12 | 0.11 | 0.29 | 0.01 |
| 0.60 | 0.68 | 0.30 | 0.38 | 0.30 | 0.38 | 0.17 | 0.40 | 0.41 | 0.13 |
| 0.65 | 0.78 | 0.35 | 0.67 | 0.36 | 0.68 | 0.26 | 0.71 | 0.45 | 0.47 |
| 0.70 | 0.81 | 0.45 | 0.82 | 0.43 | 0.83 | 0.39 | 0.84 | 0.44 | 0.74 |
| 0.75 | 0.78 | 0.53 | 0.85 | 0.52 | 0.86 | 0.53 | 0.88 | 0.32 | 0.85 |

| Pair | Mean ELF where the density is least |
| --- | --- |
| Sb–O | 0.39 |
| Hg–Hg | 0.31 |
| Hg–O | 0.14 |
| Ag–Hg | 0.14 |
| Ag–O | 0.07 |
| Tl–Ag | 0.12 |
| K–O | 0.04 |
| K–Tl | 0.03 |
| K–K | 0.01 |

Its maxima above 0.6 that lie over 0.45 Å from every nucleus mark bonding pairs, lone pairs, or the closed outer shell of an anion or a cation. One this close to a heavy atom can lie inside its core. In a void with almost no density the function is unreliable. Those over 0.5 Å beyond the nearest atom's covalent radius aren't listed. This is the highest beside each site.

| Nearest site | ELF | Fractional position | Distance (Å) | Next nearest | Its distance (Å) |
| --- | --- | --- | --- | --- | --- |
| O5 | 0.89 | 0.167 0.406 0.825 | 0.61 | K3 | 2.13 |
| O12 | 0.89 | 0.667 0.172 0.825 | 0.59 | K4 | 2.12 |
| O24 | 0.88 | 0.354 0.828 0.162 | 0.61 | Sb2 | 2.29 |
| O33 | 0.88 | 0.500 0.484 0.525 | 0.61 | K1 | 2.06 |
| O17 | 0.88 | 0.854 0.109 0.175 | 0.58 | Ag1 | 2.09 |
| O19 | 0.88 | 0.188 0.172 0.362 | 0.57 | Sb8 | 2.19 |
| O28 | 0.88 | 0.000 0.781 0.512 | 0.57 | K2 | 2.11 |
| O31 | 0.88 | 0.812 0.797 0.625 | 0.60 | K2 | 1.98 |
| O2 | 0.88 | 0.938 0.734 0.000 | 0.60 | Sb2 | 2.17 |
| O35 | 0.88 | 0.625 0.609 0.788 | 0.62 | Sb12 | 2.17 |
| O29 | 0.88 | 0.542 0.797 0.538 | 0.60 | K2 | 2.08 |
| O25 | 0.88 | 0.312 0.578 0.625 | 0.63 | K1 | 1.96 |
| O30 | 0.88 | 0.125 0.938 0.788 | 0.64 | Sb11 | 2.19 |
| O9 | 0.88 | 0.167 0.172 0.838 | 0.63 | Sb4 | 2.19 |
| O27 | 0.88 | 0.583 0.875 0.825 | 0.58 | Sb12 | 2.11 |
| O32 | 0.88 | 0.792 0.344 0.662 | 0.59 | K4 | 2.06 |
| O15 | 0.88 | 0.000 0.266 0.462 | 0.58 | K1 | 2.07 |
| O18 | 0.88 | 0.479 0.266 0.462 | 0.61 | K1 | 2.04 |
| O22 | 0.88 | 0.500 0.953 0.462 | 0.60 | K2 | 2.06 |
| O4 | 0.88 | 0.667 0.422 0.838 | 0.60 | Sb3 | 2.18 |
| O36 | 0.88 | 0.042 0.484 0.538 | 0.64 | K1 | 2.08 |
| O23 | 0.88 | 0.979 0.969 0.475 | 0.62 | K2 | 2.04 |
| O13 | 0.88 | 0.688 0.969 0.375 | 0.59 | Sb7 | 2.11 |
| O26 | 0.88 | 0.292 0.078 0.662 | 0.63 | K3 | 2.04 |
| K1 | 0.88 | 0.250 0.375 0.475 | 0.68 | O19 | 2.54 |
| O14 | 0.88 | 0.750 0.391 0.325 | 0.56 | Sb5 | 2.15 |
| O1 | 0.88 | 0.000 0.250 0.950 | 0.59 | Sb4 | 2.11 |
| K2 | 0.88 | 0.750 0.828 0.500 | 0.67 | O31 | 2.28 |
| O8 | 0.88 | 0.417 0.047 0.000 | 0.62 | Sb5 | 2.11 |
| K4 | 0.88 | 0.562 0.219 0.712 | 0.67 | O12 | 2.14 |
| K3 | 0.88 | 0.042 0.234 0.712 | 0.70 | O5 | 2.27 |
| O7 | 0.88 | 0.542 0.500 0.050 | 0.61 | Sb3 | 2.18 |
| O11 | 0.88 | 0.312 0.297 0.138 | 0.59 | Ag1 | 2.05 |
| O34 | 0.88 | 0.104 0.703 0.838 | 0.56 | Sb1 | 2.11 |
| O21 | 0.88 | 0.854 0.812 0.212 | 0.65 | Sb2 | 2.17 |
| O10 | 0.88 | 0.812 0.359 0.175 | 0.62 | Tl2 | 2.10 |
| O20 | 0.87 | 0.250 0.688 0.325 | 0.62 | Ag2 | 2.11 |
| O6 | 0.87 | 0.917 0.547 0.175 | 0.64 | Sb2 | 2.21 |
| O3 | 0.87 | 0.271 0.547 0.162 | 0.61 | Sb4 | 2.11 |
| O16 | 0.87 | 0.354 0.141 0.200 | 0.57 | Ag1 | 2.02 |
| Ag2 | 0.63 | 0.500 0.516 0.338 | 0.52 | O14 | 2.06 |
| Ag1 | 0.62 | 0.042 0.234 0.150 | 0.53 | O10 | 2.12 |
| Hg4 | 0.60 | 0.833 0.000 0.875 | 0.50 | O27 | 1.85 |
| Hg1 | 0.60 | 0.333 0.625 0.888 | 0.50 | O34 | 1.93 |
| Hg2 | 0.60 | 0.646 0.906 0.038 | 0.51 | O8 | 2.08 |
| Hg3 | 0.60 | 0.146 0.875 0.025 | 0.50 | O2 | 2.00 |

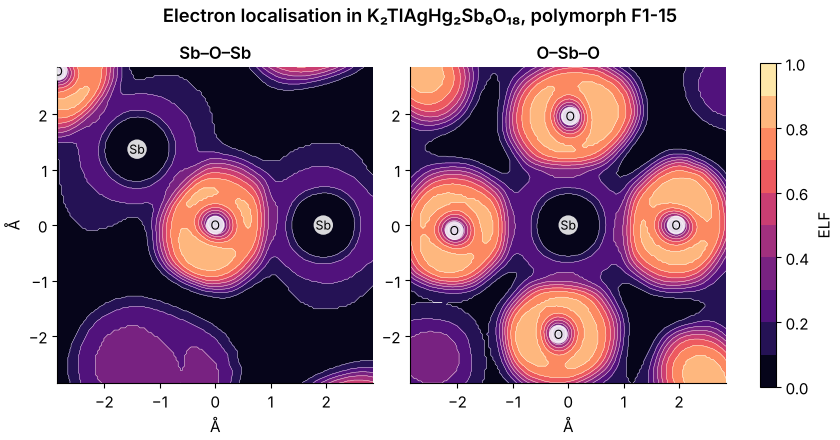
The electron localisation function of the valence electrons in planes through Sb–O–Sb and O–Sb–O. Atoms within 0.35 Å of a plane are labelled, and values inside their cores mean nothing. Any specks or ragged edges where the density is low are numerical noise.

VASP averages an electron's electrostatic energy in the smooth density over a small sphere round each nucleus. Between atoms of one element, a lower energy tends to bind the core electrons more tightly. It isn't a core level, which also feels exchange and correlation, and the true shape of the atom's own shells inside its sphere. So calculated core levels can split by more or less. These are VASP's values in eV, with the atoms in order of atomic number.

```
 average (electrostatic) potential at core
       1-119.0217       2-119.0540       3-119.0254       4-118.8568       5-119.1396
       6-119.0119       7-119.0813       8-119.0064       9-118.8512      10-119.0953
      11-119.0904      12-119.0905      13-118.8288      14-119.0536      15-118.8356
      16-119.1190      17-119.2961      18-118.7662      19-118.9549      20-118.9824
      21-119.1250      22-118.8152      23-118.7611      24-119.1988      25-118.5859
      26-118.7738      27-119.0771      28-118.7882      29-118.7856      30-118.6651
      31-118.6175      32-118.7742      33-118.9349      34-118.9692      35-118.5803
      36-118.7707      37 -80.3144      38 -80.2212      39 -80.4547      40 -80.4427
      41 -93.1216      42 -93.1088      43 -88.0725      44 -88.1886      45 -88.1777
      46 -88.1801      47 -88.2235      48 -88.0615      49 -88.1386      50 -88.1567
      51 -88.0430      52 -88.0681      53 -87.9299      54 -87.9457      55 -95.2093
      56 -95.2021      57 -95.2644      58 -95.2687      59 -53.2930      60 -53.3366
```

| Site | Energy at the core (eV) | Below the element's mean (eV) | Madelung potential of the Bader charges (V) | Of the nominal charges (V) |
| --- | --- | --- | --- | --- |
| K1 | -80.314 | -0.04 | -9.00 | -12.71 |
| K2 | -80.221 | -0.14 | -9.05 | -12.84 |
| K3 | -80.455 | +0.10 | -9.25 | -13.25 |
| K4 | -80.443 | +0.08 | -9.25 | -13.25 |
| Tl1 | -53.293 | -0.02 | -8.40 | -12.09 |
| Tl2 | -53.337 | +0.02 | -8.31 | -11.81 |
| Ag1 | -93.122 | +0.01 | -7.23 | -11.31 |
| Ag2 | -93.109 | -0.01 | -7.82 | -12.54 |
| Hg1 | -95.209 | -0.03 | -8.05 | -12.55 |
| Hg2 | -95.202 | -0.03 | -7.77 | -11.71 |
| Hg3 | -95.264 | +0.03 | -7.63 | -11.10 |
| Hg4 | -95.269 | +0.03 | -7.56 | -11.71 |
| Sb1 | -88.073 | -0.03 | -32.43 | -51.64 |
| Sb2 | -88.189 | +0.09 | -32.23 | -51.37 |
| Sb3 | -88.178 | +0.08 | -32.41 | -51.52 |
| Sb4 | -88.180 | +0.08 | -32.24 | -51.32 |
| Sb5 | -88.224 | +0.12 | -31.81 | -50.61 |
| Sb6 | -88.061 | -0.04 | -32.16 | -51.19 |
| Sb7 | -88.139 | +0.04 | -31.97 | -50.85 |
| Sb8 | -88.157 | +0.06 | -31.90 | -50.86 |
| Sb9 | -88.043 | -0.06 | -32.19 | -51.24 |
| Sb10 | -88.068 | -0.03 | -32.38 | -51.47 |
| Sb11 | -87.930 | -0.17 | -32.52 | -51.61 |
| Sb12 | -87.946 | -0.15 | -32.41 | -51.47 |
| O1 | -119.022 | +0.09 | +15.81 | +25.85 |
| O2 | -119.054 | +0.13 | +15.59 | +25.58 |
| O3 | -119.025 | +0.10 | +15.94 | +25.65 |
| O4 | -118.857 | -0.07 | +16.09 | +25.39 |
| O5 | -119.140 | +0.21 | +14.75 | +23.66 |
| O6 | -119.012 | +0.08 | +15.74 | +25.14 |
| O7 | -119.081 | +0.15 | +15.48 | +25.02 |
| O8 | -119.006 | +0.08 | +15.77 | +25.97 |
| O9 | -118.851 | -0.08 | +16.31 | +25.78 |
| O10 | -119.095 | +0.17 | +16.01 | +25.91 |
| O11 | -119.090 | +0.16 | +15.89 | +26.10 |
| O12 | -119.091 | +0.16 | +15.13 | +24.26 |
| O13 | -118.829 | -0.10 | +16.18 | +25.54 |
| O14 | -119.054 | +0.13 | +15.86 | +25.68 |
| O15 | -118.836 | -0.09 | +16.72 | +25.91 |
| O16 | -119.119 | +0.19 | +16.17 | +26.54 |
| O17 | -119.296 | +0.37 | +15.31 | +25.44 |
| O18 | -118.766 | -0.16 | +16.70 | +25.93 |
| O19 | -118.955 | +0.03 | +16.19 | +25.95 |
| O20 | -118.982 | +0.06 | +16.03 | +25.68 |
| O21 | -119.125 | +0.20 | +15.72 | +25.55 |
| O22 | -118.815 | -0.11 | +16.73 | +25.84 |
| O23 | -118.761 | -0.17 | +16.62 | +25.69 |
| O24 | -119.199 | +0.27 | +15.37 | +25.18 |
| O25 | -118.586 | -0.34 | +15.96 | +25.25 |
| O26 | -118.774 | -0.15 | +16.48 | +25.35 |
| O27 | -119.077 | +0.15 | +15.29 | +25.18 |
| O28 | -118.788 | -0.14 | +16.02 | +25.13 |
| O29 | -118.786 | -0.14 | +15.93 | +25.30 |
| O30 | -118.665 | -0.26 | +15.79 | +25.75 |
| O31 | -118.618 | -0.31 | +15.92 | +25.23 |
| O32 | -118.774 | -0.15 | +16.45 | +25.31 |
| O33 | -118.935 | +0.01 | +16.14 | +25.70 |
| O34 | -118.969 | +0.04 | +15.30 | +25.00 |
| O35 | -118.580 | -0.35 | +15.62 | +25.47 |
| O36 | -118.771 | -0.16 | +15.95 | +25.12 |

The Madelung potentials are Ewald sums over point charges at the other nuclei. A higher one binds electrons more tightly, but it leaves out the atom's own charge and the shapes of its neighbours, so it need not follow small shifts. Their energy, E = ½ Σ qV, is -16.66 eV per atom with the Bader charges and -42.14 with the nominal ones.

## Inelastic neutron scattering of polymorph F1-15

The phonons here are calculated in the learned interatomic potential that was used for the structure search.

A neutron that creates a phonon loses that phonon's energy, so the scattering at each momentum transfer Q maps the spectrum. For one mode of angular frequency ω and eigenvector e, the strength is |Σ b·exp(−Q·U·Q/2)·(Q·e)/√m|²·(n + 1)·ħ/(2ω). Σ runs over the primitive cell's N atoms, b is the natural element's coherent scattering length in pymatgen's table, U the atom's mean square displacement, m its mass and n the mode's occupation. The dynamical matrix is taken at Q with the atoms' positions in its phases, so e already holds the phase factor through which the atoms interfere. S(Q, E) is the sum of the strengths in an energy bin, averaged over the directions of Q, and divided by N and by the bin's width. Modes under 0.1 THz are left out.

### Polymorph F1-15

The phonons are the learned potential's, from a supercell of 2880 atoms. In each of 40 shells of Q, 0.25 1/Å thick, 100 vectors were drawn at random. The table gives S(Q, E) in thousandths of fm² per meV and atom, averaged over ranges of Q in 1/Å. Empty rows are skipped. Below the optical modes the scattering comes from few of the vectors, and is the least sure. Warming fills the low modes, but its thermal factor also weakens every one-phonon line, so the warm spectrum can lie under the cold one at high energies.

| Energy (meV) | 20 K, Q 0 to 2 | 20 K, Q 2 to 4 | 20 K, Q 4 to 6 | 20 K, Q 6 to 8 | 20 K, Q 8 to 10 | 300 K, Q 2 to 10 |
| --- | --- | --- | --- | --- | --- | --- |
| 0.0 to 2.6 | 0.9 | 11.5 | 27.8 | 48.2 | 81.5 | 168.9 |
| 2.6 to 5.2 | 5.3 | 52.7 | 133.6 | 256.8 | 365.2 | 512.1 |
| 5.2 to 7.8 | 3.8 | 36.2 | 90.1 | 164.9 | 250.4 | 298.8 |
| 7.8 to 10.4 | 1.5 | 15.5 | 36.3 | 68.7 | 99.8 | 107.2 |
| 10.4 to 13.0 | 1.6 | 15.9 | 37.5 | 74.9 | 103.8 | 108.1 |
| 13.0 to 15.6 | 1.1 | 12.4 | 30.3 | 56.0 | 77.9 | 73.0 |
| 15.6 to 18.1 | 0.9 | 12.2 | 28.7 | 54.2 | 71.0 | 66.8 |
| 18.1 to 20.7 | 0.8 | 11.5 | 27.5 | 55.5 | 71.0 | 59.3 |
| 20.7 to 23.3 | 1.2 | 15.3 | 37.6 | 76.0 | 102.0 | 74.1 |
| 23.3 to 25.9 | 1.1 | 15.1 | 36.9 | 70.8 | 99.8 | 68.0 |
| 25.9 to 28.5 | 1.1 | 12.4 | 32.1 | 62.5 | 83.5 | 56.1 |
| 28.5 to 31.1 | 1.1 | 9.2 | 25.5 | 47.3 | 66.4 | 41.3 |
| 31.1 to 33.7 | 1.5 | 12.3 | 30.9 | 56.0 | 84.0 | 48.9 |
| 33.7 to 36.3 | 1.6 | 13.8 | 34.1 | 62.0 | 94.3 | 53.1 |
| 36.3 to 38.9 | 1.3 | 12.1 | 29.5 | 54.6 | 85.9 | 46.5 |
| 38.9 to 41.5 | 0.7 | 6.4 | 16.5 | 29.0 | 44.3 | 24.2 |
| 41.5 to 44.1 | 0.7 | 6.5 | 16.7 | 29.9 | 44.4 | 23.8 |
| 44.1 to 46.7 | 0.4 | 3.6 | 9.6 | 16.3 | 21.6 | 12.3 |
| 46.7 to 49.3 | 0.6 | 3.9 | 11.5 | 19.8 | 29.5 | 15.4 |
| 49.3 to 51.9 | 1.6 | 8.8 | 25.6 | 44.2 | 66.7 | 34.0 |
| 51.9 to 54.4 | 2.1 | 11.9 | 31.7 | 55.8 | 82.9 | 42.3 |
| 54.4 to 57.0 | 1.4 | 8.0 | 20.1 | 35.6 | 54.0 | 27.0 |
| 57.0 to 59.6 | 0.5 | 3.1 | 6.8 | 12.9 | 19.3 | 9.6 |
| 59.6 to 62.2 | 0.7 | 3.7 | 8.5 | 16.2 | 25.3 | 12.0 |
| 62.2 to 64.8 | 2.1 | 7.6 | 19.3 | 33.4 | 54.4 | 25.5 |
| 64.8 to 67.4 | 0.3 | 1.2 | 3.3 | 5.8 | 9.1 | 4.3 |
| 70.0 to 72.6 | 0.0 | 0.8 | 1.9 | 3.1 | 4.6 | 2.4 |
| 72.6 to 75.2 | 0.1 | 2.1 | 5.8 | 9.5 | 13.5 | 7.0 |
| 75.2 to 77.8 | 0.1 | 2.7 | 7.8 | 13.5 | 18.5 | 9.5 |
| 77.8 to 80.4 | 0.1 | 2.9 | 7.9 | 13.6 | 20.3 | 9.9 |
| 80.4 to 83.0 | 0.1 | 2.3 | 6.2 | 11.4 | 16.1 | 8.0 |
| 83.0 to 85.6 | 0.3 | 3.4 | 8.8 | 15.8 | 25.0 | 11.7 |
| 85.6 to 88.2 | 0.2 | 2.3 | 5.7 | 10.7 | 16.5 | 7.7 |
| 88.2 to 90.7 | 0.4 | 2.6 | 7.0 | 12.9 | 21.4 | 9.6 |
| 90.7 to 93.3 | 0.6 | 2.8 | 8.5 | 14.3 | 23.3 | 10.6 |
| 93.3 to 95.9 | 0.5 | 1.9 | 5.7 | 8.9 | 15.3 | 6.8 |
| 95.9 to 98.5 | 0.2 | 1.2 | 3.1 | 5.6 | 8.4 | 4.0 |
| 98.5 to 101.1 | 0.2 | 1.2 | 3.3 | 5.3 | 8.9 | 4.0 |
| 101.1 to 103.7 | 0.7 | 2.2 | 5.9 | 10.9 | 18.4 | 8.1 |
| 103.7 to 106.3 | 1.0 | 2.9 | 7.7 | 14.2 | 23.0 | 10.3 |
| 106.3 to 108.9 | 0.5 | 1.4 | 3.9 | 7.0 | 11.5 | 5.0 |

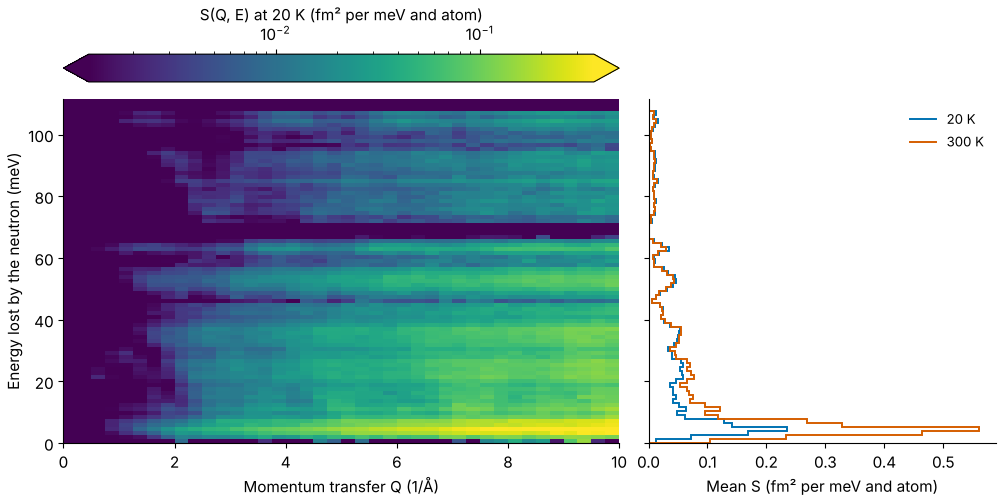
The coherent one-phonon scattering by a powder of F1-15 at 20 K (left, on a logarithmic scale), and its mean over Q from 2 to 10 1/Å at two temperatures (right). The speckle comes from sampling 100 vectors in each shell of Q.

These are the peaks of the mean spectrum at 20 K. A peak is a bin, 1.30 meV wide, that stands over three combined standard errors above the dip between it and any higher one. The search starts after the first bin that lies wholly above 0.1 THz, and at most the ten highest are listed.

| Energy (meV) | THz | S (fm² per meV and atom) | Standard error of S over ten batches of directions |
| --- | --- | --- | --- |
| 4.5 | 1.10 | 0.2346 | ±0.0029 |
| 11.0 | 2.66 | 0.0641 | ±0.0010 |
| 14.9 | 3.60 | 0.0460 | ±0.0010 |
| 21.4 | 5.17 | 0.0588 | ±0.0009 |
| 25.3 | 6.11 | 0.0578 | ±0.0006 |
| 36.9 | 8.93 | 0.0542 | ±0.0005 |
| 42.1 | 10.19 | 0.0249 | ±0.0003 |
| 52.5 | 12.70 | 0.0469 | ±0.0005 |
| 62.9 | 15.20 | 0.0342 | ±0.0009 |
| 84.9 | 20.53 | 0.0158 | ±0.0002 |

### Limits

As a test, six supercells were drawn from the harmonic phonons' own distribution of displacements, with zero-point motion. This is the rms force that the harmonic constants miss in them, as a share of the whole, at the first of 100, 300 and 600 K where it passes 40%. The test's supercell is smaller than the phonons', and has harmonic constants of its own. A large share need not shift an element's mean frequency much.

| T (K) | All atoms of F1-15 | O | K | Ag | Sb | Hg | Tl |
| --- | --- | --- | --- | --- | --- | --- | --- |
| 300 | 23% | 20% | 48% | 43% | 21% | 58% | 37% |

The bars cover the sampling alone. Incoherent scattering, absorption, scattering by several phonons and the modes' widths are left out, as is which Q and E an instrument can reach. For Hg in F1-15 58% of the rms force isn't harmonic at 300 K, so that element's motion is rough from there. No separate long-range electric term is added to the phonons, so the splitting of longitudinal from transverse optical modes is missing at Γ and rough near it. Neutrons are strongly absorbed by natural Hg, and that absorption is left out.

## Powder patterns and thermal motion of polymorph F1-15

DFT here is VASP in r²SCAN+rVV10.

The phonons here are calculated in the learned interatomic potential that was used for the structure search.

A powder pattern is how a laboratory would recognise the phase. The lines' places follow from the cell by Bragg's law, λ = 2d sin θ, and their strengths from the structure factor F = Σ f·exp(−2π² g·U·g)·exp(2πi g·r), summed over the atoms. Here g is the reciprocal vector of length 1/d, r an atom's place, U its tensor of mean square displacements, and f its scattering strength. For X-rays f starts at the atomic number and falls with sin θ/λ, and for neutrons it's a fixed length, which doesn't grow with the atomic number. Both come from standard tables for neutral, natural atoms. The wavelength is set to λ = 1.5406 Å (copper Kα₁) throughout.

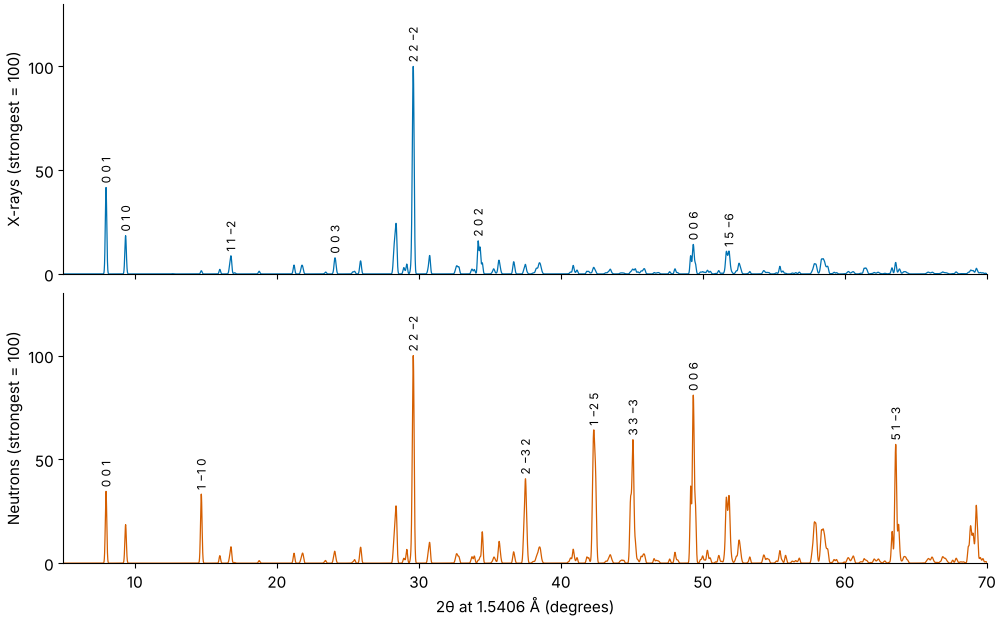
The calculated powder pattern of F1-15, for X-rays (top) and neutrons (bottom). Lines are given a full width of 0.12°, and some strong peaks are labelled, in the conventional cell of F1-15, by the reflection that adds the most at their top.

### Polymorph F1-15

DFT's static cell, in P1, has a = 7.356, b = 10.421 and c = 12.721 Å, with α = 114.2°, β = 106.4° and γ = 90.0°. The thermal strain comes from the learned potential's phonons in twelve strained cells. To first order it is the elastic compliance times Σ E·γ/V, where E is a mode's energy with its zero-point part, γ its Grüneisen tensor and V the volume. At 300 K that gives 0.36%, 0.22% and 0.23% along a, b and c. The cell then has a = 7.383, b = 10.444 and c = 12.750 Å, with α = 114.0°, β = 106.4° and γ = 90.0°, which is 0.9% larger in volume. The fractional coordinates are left as DFT's.

#### Thermal motion

An atom of mass m has U = Σ E·e·e*/(m·ω²), averaged over the mesh's wave vectors and summed over the branches, where E is a mode's energy with its zero-point part and e the atom's part of its eigenvector. These come from the learned potential's harmonic phonons, on a mesh of 8×6×6. A finite mesh misses a little of the longest waves' motion. At 300 K the distinct sites have the following, in Å², with B = 8π²U for the mean.

| Element and Wyckoff letter | x | y | z | Least U | Middle | Greatest | Mean U | B |
| --- | --- | --- | --- | --- | --- | --- | --- | --- |
| O a | 0.0112 | 0.3039 | 0.9940 | 0.0036 | 0.0067 | 0.0149 | 0.0084 | 0.67 |
| O a | 0.9976 | 0.6959 | 0.9953 | 0.0034 | 0.0066 | 0.0130 | 0.0077 | 0.61 |
| O a | 0.2710 | 0.5680 | 0.1246 | 0.0034 | 0.0065 | 0.0128 | 0.0075 | 0.59 |
| O a | 0.7505 | 0.4294 | 0.8639 | 0.0034 | 0.0074 | 0.0127 | 0.0078 | 0.62 |
| O a | 0.1523 | 0.4507 | 0.8702 | 0.0038 | 0.0071 | 0.0075 | 0.0061 | 0.48 |
| O a | 0.8864 | 0.5605 | 0.1288 | 0.0035 | 0.0065 | 0.0116 | 0.0072 | 0.57 |
| O a | 0.5152 | 0.4474 | 0.0019 | 0.0036 | 0.0067 | 0.0123 | 0.0075 | 0.60 |
| O a | 0.4967 | 0.0578 | 0.9961 | 0.0034 | 0.0064 | 0.0130 | 0.0076 | 0.60 |
| O a | 0.2542 | 0.1927 | 0.8650 | 0.0034 | 0.0073 | 0.0135 | 0.0081 | 0.64 |
| O a | 0.7732 | 0.3115 | 0.1243 | 0.0034 | 0.0063 | 0.0116 | 0.0071 | 0.56 |
| O a | 0.3779 | 0.3239 | 0.1330 | 0.0037 | 0.0065 | 0.0116 | 0.0073 | 0.57 |
| O a | 0.6501 | 0.1752 | 0.8688 | 0.0036 | 0.0069 | 0.0087 | 0.0064 | 0.50 |
| O a | 0.6731 | 0.9713 | 0.3281 | 0.0033 | 0.0059 | 0.0102 | 0.0065 | 0.51 |
| O a | 0.6849 | 0.3657 | 0.3280 | 0.0034 | 0.0068 | 0.0113 | 0.0072 | 0.57 |
| O a | 0.9317 | 0.2325 | 0.4564 | 0.0033 | 0.0059 | 0.0104 | 0.0065 | 0.52 |
| O a | 0.4161 | 0.1075 | 0.2017 | 0.0032 | 0.0062 | 0.0125 | 0.0073 | 0.58 |
| O a | 0.7949 | 0.0889 | 0.1887 | 0.0036 | 0.0064 | 0.0086 | 0.0062 | 0.49 |
| O a | 0.5461 | 0.2313 | 0.4597 | 0.0033 | 0.0058 | 0.0096 | 0.0062 | 0.49 |
| O a | 0.1714 | 0.1154 | 0.3254 | 0.0033 | 0.0061 | 0.0094 | 0.0063 | 0.49 |
| O a | 0.1813 | 0.7225 | 0.3266 | 0.0034 | 0.0065 | 0.0129 | 0.0076 | 0.60 |
| O a | 0.9123 | 0.8492 | 0.2016 | 0.0034 | 0.0062 | 0.0116 | 0.0070 | 0.56 |
| O a | 0.4297 | 0.9815 | 0.4564 | 0.0032 | 0.0059 | 0.0099 | 0.0063 | 0.50 |
| O a | 0.0456 | 0.9845 | 0.4597 | 0.0034 | 0.0058 | 0.0094 | 0.0062 | 0.49 |
| O a | 0.2973 | 0.8561 | 0.1890 | 0.0036 | 0.0064 | 0.0099 | 0.0066 | 0.52 |
| O a | 0.3342 | 0.6416 | 0.6637 | 0.0032 | 0.0062 | 0.0116 | 0.0070 | 0.56 |
| O a | 0.3401 | 0.0280 | 0.6612 | 0.0034 | 0.0061 | 0.0099 | 0.0065 | 0.51 |
| O a | 0.5923 | 0.8974 | 0.7917 | 0.0034 | 0.0059 | 0.0139 | 0.0077 | 0.61 |
| O a | 0.0733 | 0.7631 | 0.5254 | 0.0033 | 0.0063 | 0.0096 | 0.0064 | 0.51 |
| O a | 0.4676 | 0.7644 | 0.5286 | 0.0034 | 0.0062 | 0.0097 | 0.0065 | 0.51 |
| O a | 0.1974 | 0.9036 | 0.7896 | 0.0035 | 0.0066 | 0.0156 | 0.0086 | 0.68 |
| O a | 0.8348 | 0.7792 | 0.6654 | 0.0033 | 0.0063 | 0.0112 | 0.0069 | 0.54 |
| O a | 0.8403 | 0.3885 | 0.6617 | 0.0034 | 0.0058 | 0.0097 | 0.0063 | 0.50 |
| O a | 0.5714 | 0.5157 | 0.5268 | 0.0034 | 0.0062 | 0.0093 | 0.0063 | 0.50 |
| O a | 0.0931 | 0.6537 | 0.7942 | 0.0034 | 0.0060 | 0.0142 | 0.0078 | 0.62 |
| O a | 0.6967 | 0.6424 | 0.7889 | 0.0036 | 0.0066 | 0.0144 | 0.0082 | 0.65 |
| O a | 0.9701 | 0.5192 | 0.5341 | 0.0033 | 0.0061 | 0.0101 | 0.0065 | 0.51 |
| K a | 0.2748 | 0.3717 | 0.5296 | 0.0077 | 0.0083 | 0.0483 | 0.0214 | 1.69 |
| K a | 0.7672 | 0.8987 | 0.5204 | 0.0072 | 0.0077 | 0.0422 | 0.0190 | 1.50 |
| K a | 0.0860 | 0.2096 | 0.6667 | 0.0069 | 0.0073 | 0.1672 | 0.0605 | 4.78 |
| K a | 0.5956 | 0.2061 | 0.6660 | 0.0068 | 0.0072 | 0.1635 | 0.0592 | 4.67 |
| Ag a | 0.0930 | 0.2021 | 0.1609 | 0.0135 | 0.0172 | 0.0386 | 0.0231 | 1.83 |
| Ag a | 0.4348 | 0.5354 | 0.3367 | 0.0109 | 0.0129 | 0.0360 | 0.0199 | 1.57 |
| Sb a | 0.9135 | 0.5444 | 0.8271 | 0.0024 | 0.0032 | 0.0035 | 0.0031 | 0.24 |
| Sb a | 0.0915 | 0.7079 | 0.1607 | 0.0024 | 0.0033 | 0.0035 | 0.0031 | 0.24 |
| Sb a | 0.7615 | 0.3733 | 0.9944 | 0.0024 | 0.0033 | 0.0036 | 0.0031 | 0.24 |
| Sb a | 0.2601 | 0.3765 | 0.9969 | 0.0025 | 0.0034 | 0.0036 | 0.0031 | 0.25 |
| Sb a | 0.5898 | 0.2121 | 0.1619 | 0.0024 | 0.0033 | 0.0035 | 0.0031 | 0.24 |
| Sb a | 0.7555 | 0.3766 | 0.4948 | 0.0024 | 0.0029 | 0.0031 | 0.0028 | 0.22 |
| Sb a | 0.4241 | 0.0432 | 0.3288 | 0.0023 | 0.0030 | 0.0032 | 0.0028 | 0.22 |
| Sb a | 0.9247 | 0.0427 | 0.3294 | 0.0024 | 0.0031 | 0.0032 | 0.0029 | 0.23 |
| Sb a | 0.2552 | 0.8733 | 0.4944 | 0.0023 | 0.0030 | 0.0030 | 0.0028 | 0.22 |
| Sb a | 0.4143 | 0.0401 | 0.8277 | 0.0025 | 0.0033 | 0.0034 | 0.0031 | 0.24 |
| Sb a | 0.0854 | 0.7125 | 0.6626 | 0.0022 | 0.0031 | 0.0034 | 0.0029 | 0.23 |
| Sb a | 0.5842 | 0.7055 | 0.6616 | 0.0023 | 0.0031 | 0.0035 | 0.0030 | 0.23 |
| Hg a | 0.3984 | 0.6340 | 0.9171 | 0.0055 | 0.0180 | 0.0212 | 0.0149 | 1.18 |
| Hg a | 0.6476 | 0.8562 | 0.0340 | 0.0056 | 0.0170 | 0.0253 | 0.0160 | 1.26 |
| Hg a | 0.1623 | 0.9185 | 0.0198 | 0.0074 | 0.0200 | 0.0473 | 0.0249 | 1.97 |
| Hg a | 0.8940 | 0.0234 | 0.9097 | 0.0058 | 0.0217 | 0.0349 | 0.0208 | 1.64 |
| Tl a | 0.6332 | 0.6780 | 0.2299 | 0.0121 | 0.0163 | 0.0205 | 0.0163 | 1.28 |
| Tl a | 0.0322 | 0.4919 | 0.3307 | 0.0146 | 0.0151 | 0.0176 | 0.0158 | 1.24 |

| T (K) | Mean U of O | Mean U of K | Mean U of Ag | Mean U of Sb | Mean U of Hg | Mean U of Tl |
| --- | --- | --- | --- | --- | --- | --- |
| 0 | 0.0031 | 0.0044 | 0.0025 | 0.0008 | 0.0017 | 0.0017 |
| 100 | 0.0038 | 0.0142 | 0.0075 | 0.0012 | 0.0066 | 0.0055 |
| 200 | 0.0052 | 0.0270 | 0.0145 | 0.0021 | 0.0128 | 0.0107 |
| 300 | 0.0070 | 0.0400 | 0.0215 | 0.0030 | 0.0192 | 0.0160 |
| 400 | 0.0090 | 0.0532 | 0.0286 | 0.0039 | 0.0255 | 0.0213 |
| 600 | 0.0129 | 0.0795 | 0.0429 | 0.0058 | 0.0382 | 0.0319 |
| 900 | 0.0191 | 0.1191 | 0.0642 | 0.0086 | 0.0573 | 0.0479 |

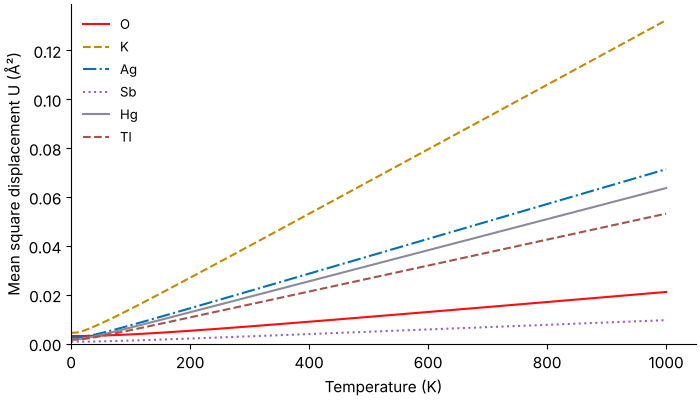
The harmonic mean square displacement along one direction in F1-15, averaged over directions and over each element's atoms. What remains at 0 K is zero-point motion.

#### The strongest X-ray line, worked through

For 0 0 1, d = 11.0768 Å, so 2θ = 7.98° and sin θ/λ = 0.0451 per Å. Each element's sum is over its atoms in the calculated cell of 60, and holds their phases and thermal factors.

| Element | f (electrons) | Sum, real part | Imaginary part |
| --- | --- | --- | --- |
| O | 7.83 | 0.092 | 0.173 |
| K | 18.33 | −2.966 | −2.039 |
| Ag | 46.29 | 0.011 | 1.697 |
| Sb | 50.11 | −0.011 | −0.002 |
| Hg | 79.09 | 3.670 | −0.697 |
| Tl | 80.01 | −0.359 | 1.861 |

Adding f times each sum gives |F| = 248.5 electrons. The line's strength is |F|² times the number of equivalent reflections, 2, times the Lorentz and polarisation factor (1 + cos²2θ)/(sin²θ·cos θ) = 410.6. Neutrons have the same form without the factor 1 + cos²2θ.

#### Lines

From 2θ = 3.1° to 70°, 488 distinct reflections reach 1% of the strongest for X-rays or for neutrons. These are the 150 strongest. Reflections that overlap are listed apart.

| h k l | d (Å) | 2θ (°) | Equivalents | X-ray F (electrons) | X-ray strength (strongest = 100) | Neutron F (fm) | Neutron strength (strongest = 100) |
| --- | --- | --- | --- | --- | --- | --- | --- |
| 0 0 1 | 11.0768 | 7.98 | 2 | 248.5 | 100.0 | 34.9 | 95.1 |
| 0 1 0 | 9.4592 | 9.34 | 2 | 145.9 | 25.1 | 21.5 | 26.3 |
| 0 1 −1 | 9.4351 | 9.37 | 2 | 132.1 | 20.4 | 21.4 | 26.1 |
| 0 1 1 | 6.0390 | 14.66 | 2 | 17.5 | 0.1 | 27.4 | 17.5 |
| 1 1 −1 | 6.0297 | 14.68 | 2 | 30.6 | 0.4 | 32.7 | 24.9 |
| 1 −1 0 | 6.0273 | 14.69 | 2 | 76.5 | 2.8 | 36.6 | 31.1 |
| 0 1 −2 | 6.0203 | 14.70 | 2 | 30.7 | 0.4 | 30.7 | 21.8 |
| 0 0 2 | 5.5384 | 15.99 | 2 | 115.6 | 5.3 | 22.5 | 9.9 |
| 1 1 −2 | 5.2768 | 16.79 | 2 | 190.4 | 13.0 | 27.4 | 13.5 |
| 1 −2 0 | 4.1841 | 21.22 | 2 | 174.9 | 6.8 | 25.6 | 7.4 |
| 1 2 −3 | 3.6809 | 24.16 | 2 | 217.3 | 8.0 | 20.3 | 3.6 |
| −2 1 1 | 3.4341 | 25.92 | 2 | 223.1 | 7.2 | 35.5 | 9.7 |
| 1 −1 3 | 3.1552 | 28.26 | 2 | 291.5 | 10.3 | 42.8 | 12.0 |
| 1 3 −2 | 3.1494 | 28.31 | 2 | 265.1 | 8.5 | 40.7 | 10.8 |
| 0 3 −3 | 3.1450 | 28.35 | 2 | 336.2 | 13.6 | 51.1 | 16.9 |
| −1 1 3 | 3.1417 | 28.39 | 2 | 240.9 | 7.0 | 40.9 | 10.8 |
| −2 1 2 | 3.1397 | 28.40 | 2 | 316.9 | 12.0 | 47.3 | 14.5 |
| 2 1 −3 | 3.1378 | 28.42 | 2 | 261.4 | 8.2 | 42.8 | 11.8 |
| 1 1 −4 | 3.1368 | 28.43 | 2 | 432.8 | 22.4 | 66.1 | 28.2 |
| 2 0 −3 | 3.0599 | 29.16 | 2 | 240.7 | 6.6 | 44.0 | 11.9 |
| 0 2 2 | 3.0195 | 29.56 | 2 | 888.3 | 86.9 | 127.0 | 96.5 |
| 2 2 −2 | 3.0149 | 29.61 | 2 | 837.7 | 77.0 | 119.2 | 84.9 |
| 2 −2 0 | 3.0136 | 29.62 | 2 | 751.3 | 61.9 | 110.6 | 73.0 |
| 0 2 −4 | 3.0101 | 29.65 | 2 | 801.5 | 70.2 | 119.0 | 84.3 |
| 2 −2 1 | 2.9115 | 30.68 | 2 | 213.0 | 4.6 | 40.0 | 8.9 |
| −2 2 1 | 2.9044 | 30.76 | 2 | 316.2 | 10.1 | 47.4 | 12.5 |
| 2 2 −3 | 2.9027 | 30.78 | 2 | 310.3 | 9.7 | 47.1 | 12.3 |
| −2 2 2 | 2.6418 | 33.91 | 2 | 237.2 | 4.6 | 42.4 | 8.3 |
| 2 0 2 | 2.6213 | 34.18 | 2 | 682.3 | 37.5 | 28.5 | 3.7 |
| 0 4 −2 | 2.6111 | 34.32 | 2 | 613.2 | 30.0 | 41.6 | 7.9 |
| 2 0 −4 | 2.5998 | 34.47 | 2 | 399.7 | 12.6 | 96.0 | 41.5 |
| 2 3 −2 | 2.5191 | 35.61 | 2 | 305.3 | 6.9 | 46.8 | 9.3 |
| 2 −3 1 | 2.5167 | 35.65 | 2 | 281.9 | 5.8 | 47.3 | 9.5 |
| 2 −3 0 | 2.5148 | 35.67 | 2 | 214.0 | 3.4 | 43.9 | 8.1 |
| 0 2 3 | 2.4499 | 36.65 | 2 | 318.2 | 7.0 | 47.6 | 9.1 |
| 1 3 1 | 2.4039 | 37.38 | 2 | 131.9 | 1.1 | 70.4 | 19.2 |
| 2 3 −1 | 2.4021 | 37.41 | 2 | 211.6 | 3.0 | 68.3 | 18.1 |
| 0 1 4 | 2.3976 | 37.48 | 2 | 27.7 | 0.1 | 67.0 | 17.3 |
| 2 −3 2 | 2.3976 | 37.48 | 2 | 214.6 | 3.0 | 72.9 | 20.5 |
| 1 −3 4 | 2.3963 | 37.50 | 2 | 203.1 | 2.7 | 60.0 | 13.9 |
| 3 1 −2 | 2.3955 | 37.52 | 2 | 162.9 | 1.7 | 63.6 | 15.6 |
| −1 3 2 | 2.3950 | 37.52 | 2 | 105.0 | 0.7 | 68.0 | 17.8 |
| −3 1 1 | 2.3950 | 37.52 | 2 | 109.5 | 0.8 | 46.8 | 8.4 |
| 0 1 −5 | 2.3941 | 37.54 | 2 | 180.4 | 2.1 | 52.9 | 10.8 |
| −2 3 1 | 2.3928 | 37.56 | 2 | 56.2 | 0.2 | 55.4 | 11.8 |
| 2 3 −4 | 2.3903 | 37.60 | 2 | 65.5 | 0.3 | 74.7 | 21.4 |
| 1 3 −5 | 2.3885 | 37.63 | 2 | 144.0 | 1.4 | 52.6 | 10.6 |
| 2 0 −5 | 2.2064 | 40.87 | 2 | 319.8 | 5.6 | 54.7 | 9.9 |
| 1 4 0 | 2.1574 | 41.84 | 2 | 227.5 | 2.7 | 48.6 | 7.5 |
| 1 2 3 | 2.1387 | 42.22 | 2 | 143.3 | 1.0 | 105.0 | 34.3 |
| 3 2 −1 | 2.1369 | 42.26 | 2 | 174.3 | 1.5 | 108.9 | 36.9 |
| 0 4 1 | 2.1352 | 42.29 | 2 | 130.8 | 0.9 | 103.2 | 33.0 |
| 3 −2 1 | 2.1345 | 42.31 | 2 | 217.1 | 2.4 | 113.0 | 39.6 |
| 1 −2 5 | 2.1335 | 42.33 | 2 | 228.3 | 2.6 | 116.2 | 41.9 |
| 2 4 −3 | 2.1321 | 42.36 | 2 | 53.2 | 0.1 | 88.4 | 24.2 |
| 2 −4 1 | 2.1312 | 42.38 | 2 | 153.7 | 1.2 | 99.2 | 30.4 |
| −1 2 4 | 2.1297 | 42.41 | 2 | 103.4 | 0.5 | 87.7 | 23.8 |
| 0 4 −5 | 2.1286 | 42.43 | 2 | 221.3 | 2.4 | 113.6 | 39.8 |
| −3 2 2 | 2.1274 | 42.46 | 2 | 81.8 | 0.3 | 84.8 | 22.2 |
| 3 2 −4 | 2.1264 | 42.48 | 2 | 35.7 | 0.1 | 77.3 | 18.4 |
| 1 2 −6 | 2.1250 | 42.51 | 2 | 83.7 | 0.3 | 86.2 | 22.9 |
| 2 1 3 | 2.0182 | 44.88 | 2 | 58.1 | 0.1 | 82.4 | 19.0 |
| 3 1 1 | 2.0177 | 44.89 | 2 | 164.6 | 1.2 | 83.8 | 19.6 |
| 3 −1 2 | 2.0160 | 44.93 | 2 | 122.8 | 0.7 | 91.8 | 23.6 |
| 2 −1 4 | 2.0159 | 44.93 | 2 | 91.8 | 0.4 | 92.0 | 23.6 |
| 0 3 3 | 2.0130 | 45.00 | 2 | 146.6 | 0.9 | 105.7 | 31.1 |
| 0 5 −1 | 2.0117 | 45.03 | 2 | 218.7 | 2.1 | 84.6 | 19.9 |
| 1 5 −3 | 2.0102 | 45.06 | 2 | 48.9 | 0.1 | 68.1 | 12.9 |
| 3 3 −3 | 2.0099 | 45.07 | 2 | 184.6 | 1.5 | 122.6 | 41.8 |
| 1 −5 2 | 2.0097 | 45.07 | 2 | 128.0 | 0.7 | 76.1 | 16.1 |
| 3 −3 0 | 2.0091 | 45.09 | 2 | 100.8 | 0.4 | 115.2 | 36.8 |
| 0 5 −4 | 2.0083 | 45.11 | 2 | 114.1 | 0.6 | 96.5 | 25.8 |
| 0 3 −6 | 2.0068 | 45.14 | 2 | 206.2 | 1.8 | 112.3 | 34.9 |
| −3 1 4 | 2.0027 | 45.24 | 2 | 140.9 | 0.9 | 53.1 | 7.8 |
| 2 1 −6 | 2.0014 | 45.27 | 2 | 79.1 | 0.3 | 56.2 | 8.7 |
| 2 4 0 | 1.8524 | 49.15 | 2 | 763.5 | 20.9 | 204.3 | 100.0 |
| 2 −4 4 | 1.8475 | 49.28 | 2 | 558.3 | 11.1 | 173.7 | 72.0 |
| 0 0 6 | 1.8461 | 49.32 | 2 | 557.8 | 11.0 | 170.7 | 69.4 |
| 4 0 −2 | 1.8456 | 49.34 | 2 | 495.5 | 8.7 | 158.2 | 59.6 |
| −2 4 2 | 1.8442 | 49.38 | 2 | 557.8 | 11.0 | 173.7 | 71.8 |
| 2 4 −6 | 1.8405 | 49.48 | 2 | 555.7 | 10.9 | 170.9 | 69.2 |
| 4 0 −1 | 1.8229 | 49.99 | 2 | 250.6 | 2.2 | 58.0 | 7.8 |
| 1 1 5 | 1.7695 | 51.61 | 2 | 327.1 | 3.4 | 74.9 | 12.4 |
| 4 1 −1 | 1.7685 | 51.64 | 2 | 335.2 | 3.6 | 77.2 | 13.2 |
| 3 −3 3 | 1.7683 | 51.65 | 2 | 329.4 | 3.5 | 67.9 | 10.2 |
| 2 −3 5 | 1.7679 | 51.66 | 2 | 333.0 | 3.5 | 68.5 | 10.4 |
| 4 −1 0 | 1.7677 | 51.67 | 2 | 369.4 | 4.4 | 79.7 | 14.0 |
| 1 −1 6 | 1.7676 | 51.67 | 2 | 382.8 | 4.7 | 85.6 | 16.2 |
| −1 5 1 | 1.7659 | 51.73 | 2 | 308.7 | 3.0 | 70.0 | 10.8 |
| 2 −5 3 | 1.7654 | 51.74 | 2 | 331.2 | 3.5 | 67.3 | 10.0 |
| 1 −5 5 | 1.7645 | 51.77 | 2 | 319.1 | 3.2 | 67.0 | 9.9 |
| 2 −5 0 | 1.7645 | 51.77 | 2 | 352.2 | 3.9 | 78.4 | 13.5 |
| −1 1 6 | 1.7628 | 51.82 | 2 | 333.0 | 3.5 | 71.1 | 11.1 |
| 2 5 −5 | 1.7627 | 51.82 | 2 | 338.6 | 3.6 | 78.5 | 13.5 |
| −2 3 4 | 1.7621 | 51.84 | 2 | 320.2 | 3.2 | 66.2 | 9.6 |
| −4 1 3 | 1.7616 | 51.86 | 2 | 293.2 | 2.7 | 67.9 | 10.1 |
| 1 5 −6 | 1.7615 | 51.86 | 2 | 354.3 | 4.0 | 77.1 | 13.0 |
| 4 1 −4 | 1.7614 | 51.87 | 2 | 312.5 | 3.1 | 65.4 | 9.4 |
| −3 3 3 | 1.7612 | 51.87 | 2 | 280.3 | 2.5 | 66.0 | 9.5 |
| 1 1 −7 | 1.7610 | 51.88 | 2 | 267.8 | 2.3 | 64.0 | 9.0 |
| 3 3 −6 | 1.7589 | 51.94 | 2 | 320.8 | 3.2 | 69.9 | 10.7 |
| 2 3 −7 | 1.7583 | 51.96 | 2 | 256.0 | 2.1 | 59.9 | 7.8 |
| 0 5 2 | 1.5953 | 57.74 | 2 | 248.7 | 1.5 | 62.4 | 7.2 |
| 4 −3 1 | 1.5939 | 57.80 | 2 | 300.7 | 2.2 | 72.4 | 9.7 |
| 1 −3 7 | 1.5929 | 57.84 | 2 | 291.2 | 2.1 | 72.8 | 9.8 |
| 3 5 −4 | 1.5928 | 57.84 | 2 | 293.6 | 2.1 | 73.7 | 10.0 |
| −1 3 5 | 1.5922 | 57.87 | 2 | 275.7 | 1.9 | 75.5 | 10.5 |
| 3 −5 1 | 1.5922 | 57.87 | 2 | 370.5 | 3.4 | 86.6 | 13.8 |
| 0 5 −7 | 1.5901 | 57.95 | 2 | 300.2 | 2.2 | 75.2 | 10.4 |
| −4 3 2 | 1.5901 | 57.95 | 2 | 391.9 | 3.8 | 95.7 | 16.8 |
| 4 3 −5 | 1.5896 | 57.97 | 2 | 328.5 | 2.7 | 83.5 | 12.8 |
| 1 3 −8 | 1.5882 | 58.03 | 2 | 400.3 | 3.9 | 96.8 | 17.2 |
| 2 2 4 | 1.5805 | 58.34 | 2 | 563.7 | 7.7 | 102.6 | 19.1 |
| 4 2 0 | 1.5797 | 58.37 | 2 | 509.3 | 6.3 | 92.1 | 15.4 |
| 4 −2 2 | 1.5780 | 58.44 | 2 | 423.1 | 4.3 | 79.4 | 11.4 |
| 2 −2 6 | 1.5776 | 58.45 | 2 | 431.2 | 4.5 | 78.8 | 11.3 |
| 0 6 0 | 1.5765 | 58.50 | 2 | 527.6 | 6.7 | 95.7 | 16.6 |
| 2 6 −4 | 1.5747 | 58.57 | 2 | 477.7 | 5.5 | 85.3 | 13.2 |
| 2 −6 2 | 1.5742 | 58.59 | 2 | 361.9 | 3.1 | 66.4 | 8.0 |
| 0 6 −6 | 1.5725 | 58.66 | 2 | 440.1 | 4.6 | 81.4 | 11.9 |
| 2 5 1 | 1.4674 | 63.33 | 2 | 74.3 | 0.1 | 85.8 | 11.8 |
| 3 5 −1 | 1.4667 | 63.36 | 2 | 75.3 | 0.1 | 96.4 | 14.9 |
| 3 −5 4 | 1.4635 | 63.52 | 2 | 131.5 | 0.3 | 100.5 | 16.1 |
| 0 1 7 | 1.4630 | 63.54 | 2 | 299.5 | 1.8 | 140.1 | 31.4 |
| 2 −5 6 | 1.4630 | 63.54 | 2 | 88.9 | 0.2 | 89.9 | 12.9 |
| 1 −7 3 | 1.4624 | 63.57 | 2 | 403.5 | 3.3 | 71.8 | 8.2 |
| 5 1 −3 | 1.4620 | 63.59 | 2 | 324.2 | 2.1 | 147.2 | 34.6 |
| −5 1 2 | 1.4619 | 63.60 | 2 | 157.0 | 0.5 | 115.9 | 21.5 |
| 0 1 −8 | 1.4617 | 63.61 | 2 | 181.3 | 0.7 | 109.5 | 19.2 |
| −2 5 3 | 1.4614 | 63.62 | 2 | 295.1 | 1.7 | 140.6 | 31.5 |
| −3 5 2 | 1.4605 | 63.66 | 2 | 79.8 | 0.1 | 97.1 | 15.0 |
| 3 5 −7 | 1.4584 | 63.77 | 2 | 226.9 | 1.0 | 127.6 | 25.9 |
| 2 5 −8 | 1.4577 | 63.80 | 2 | 208.0 | 0.9 | 116.7 | 21.6 |
| 3 3 3 | 1.3655 | 68.68 | 2 | 237.8 | 1.0 | 83.2 | 9.9 |
| 4 3 1 | 1.3651 | 68.70 | 2 | 192.9 | 0.6 | 81.8 | 9.6 |
| 4 −3 4 | 1.3628 | 68.83 | 2 | 187.7 | 0.6 | 73.4 | 7.7 |
| 3 −3 6 | 1.3626 | 68.85 | 2 | 170.1 | 0.5 | 75.3 | 8.1 |
| 1 7 −1 | 1.3621 | 68.88 | 2 | 221.8 | 0.8 | 88.8 | 11.3 |
| 2 7 −3 | 1.3614 | 68.92 | 2 | 267.2 | 1.2 | 92.8 | 12.3 |
| 2 −7 4 | 1.3595 | 69.03 | 2 | 164.0 | 0.5 | 73.5 | 7.7 |
| 2 −7 1 | 1.3595 | 69.03 | 2 | 217.2 | 0.8 | 76.3 | 8.3 |
| 1 −7 6 | 1.3589 | 69.06 | 2 | 157.2 | 0.4 | 77.9 | 8.6 |
| −2 1 8 | 1.3563 | 69.21 | 2 | 158.4 | 0.4 | 79.0 | 8.9 |
| −3 3 6 | 1.3561 | 69.22 | 2 | 118.7 | 0.2 | 73.7 | 7.7 |
| −4 3 5 | 1.3557 | 69.25 | 2 | 327.8 | 1.8 | 110.1 | 17.2 |
| −5 1 5 | 1.3556 | 69.25 | 2 | 287.2 | 1.4 | 103.9 | 15.3 |
| 5 1 −6 | 1.3554 | 69.27 | 2 | 133.7 | 0.3 | 76.5 | 8.3 |
| 2 1 −9 | 1.3553 | 69.27 | 2 | 275.3 | 1.3 | 97.5 | 13.5 |
| 4 3 −8 | 1.3541 | 69.34 | 2 | 206.0 | 0.7 | 89.4 | 11.3 |
| 3 3 −9 | 1.3538 | 69.36 | 2 | 257.3 | 1.1 | 94.4 | 12.6 |

### Limits

As a test, six supercells were drawn from the harmonic phonons' own distribution of displacements, with zero-point motion. This is the rms force that the harmonic constants miss in them, as a share of the whole, at the first of 100, 300 and 600 K where it passes 40%. The test's supercell is smaller than the phonons', and has harmonic constants of its own. A large share need not shift an element's mean frequency much.

| T (K) | All atoms of F1-15 | O | K | Ag | Sb | Hg | Tl |
| --- | --- | --- | --- | --- | --- | --- | --- |
| 300 | 23% | 20% | 48% | 43% | 21% | 58% | 37% |

Texture, absorption, anomalous scattering and diffuse scattering are left out. Neutrons are strongly absorbed by natural Hg, and that absorption is left out. For Hg in F1-15 58% of the rms force isn't harmonic at 300 K, so that element's motion is rough from there. No separate long-range electric term is added to the phonons, so the splitting of longitudinal from transverse optical modes is missing at Γ and rough near it.

The expansion behind the warm cell proved to hang on the size of the strains used to find it, so that cell and its lines' angles are rough.

## Local structure and the atoms' vibrations of polymorph F1-15

The phonons here are calculated in the learned interatomic potential that was used for the structure search.

Total scattering and X-ray absorption fine structure see distances between atoms, blurred by vibration. Neighbours tend to move together, so the blur is less than their separate motions would give. For two atoms joined by the unit vector d, the mean square relative displacement is σ² = d·U₁·d + d·U₂·d − 2⟨(d·u₁)(d·u₂)⟩, where U is an atom's own mean square displacement and the last term is summed over all the phonons with their phases.

### Polymorph F1-15

The phonons are the learned potential's, from a supercell of 2880 atoms and a mesh of 8×6×6 wave vectors. Distances are those of its static structure, with no thermal expansion.

#### Near contacts

Each row is a set of contacts that symmetry makes equal, in the first shell of its two elements. Two elements are listed if their shortest distance is within 1.25 times the larger of their nearest-neighbour distances. A shell ends at the widest gap in their distances that begins within 1.35 times the shortest. σ² is in Å². The last column is the share of the two atoms' separate motion at 300 K that their moving together removes.

| Pair | Length (Å) | In the primitive cell | σ² at 20 K | σ² at 100 K | σ² at 200 K | σ² at 300 K | σ² at 450 K | σ² at 600 K | Correlation |
| --- | --- | --- | --- | --- | --- | --- | --- | --- | --- |
| K–O | 2.547 | 1 | 0.0046 | 0.0052 | 0.0068 | 0.0089 | 0.0124 | 0.0161 | 51% |
| K–O | 2.556 | 1 | 0.0047 | 0.0050 | 0.0064 | 0.0083 | 0.0116 | 0.0150 | 43% |
| K–O | 2.569 | 1 | 0.0047 | 0.0051 | 0.0066 | 0.0087 | 0.0121 | 0.0157 | 42% |
| K–O | 2.573 | 1 | 0.0049 | 0.0057 | 0.0078 | 0.0104 | 0.0146 | 0.0191 | 51% |
| K–O | 2.595 | 1 | 0.0048 | 0.0055 | 0.0073 | 0.0097 | 0.0136 | 0.0177 | 47% |
| K–O | 2.601 | 1 | 0.0048 | 0.0053 | 0.0070 | 0.0092 | 0.0128 | 0.0166 | 39% |
| K–O | 2.606 | 1 | 0.0051 | 0.0060 | 0.0083 | 0.0111 | 0.0158 | 0.0206 | 48% |
| K–O | 2.623 | 1 | 0.0049 | 0.0054 | 0.0071 | 0.0093 | 0.0131 | 0.0170 | 37% |
| K–O | 2.627 | 1 | 0.0050 | 0.0057 | 0.0076 | 0.0102 | 0.0143 | 0.0186 | 38% |
| K–O | 2.634 | 1 | 0.0052 | 0.0060 | 0.0082 | 0.0111 | 0.0157 | 0.0205 | 41% |
| K–O | 2.636 | 1 | 0.0051 | 0.0059 | 0.0082 | 0.0109 | 0.0155 | 0.0202 | 41% |
| K–O | 2.638 | 1 | 0.0053 | 0.0061 | 0.0085 | 0.0114 | 0.0162 | 0.0212 | 37% |
| K–O | 2.639 | 1 | 0.0050 | 0.0055 | 0.0072 | 0.0095 | 0.0134 | 0.0174 | 35% |
| K–O | 2.640 | 1 | 0.0053 | 0.0060 | 0.0082 | 0.0111 | 0.0157 | 0.0204 | 36% |
| K–O | 2.642 | 1 | 0.0050 | 0.0055 | 0.0072 | 0.0096 | 0.0134 | 0.0174 | 35% |
| K–O | 2.645 | 1 | 0.0052 | 0.0059 | 0.0081 | 0.0108 | 0.0153 | 0.0200 | 38% |
| K–O | 2.653 | 1 | 0.0055 | 0.0066 | 0.0093 | 0.0127 | 0.0181 | 0.0237 | 36% |
| K–O | 2.657 | 1 | 0.0053 | 0.0059 | 0.0080 | 0.0107 | 0.0152 | 0.0198 | 37% |
| K–O | 2.666 | 1 | 0.0055 | 0.0065 | 0.0092 | 0.0125 | 0.0178 | 0.0233 | 38% |
| K–O | 2.673 | 1 | 0.0054 | 0.0068 | 0.0097 | 0.0133 | 0.0190 | 0.0249 | 37% |
| K–O | 2.691 | 1 | 0.0056 | 0.0067 | 0.0096 | 0.0131 | 0.0187 | 0.0245 | 38% |
| K–O | 2.716 | 1 | 0.0058 | 0.0071 | 0.0102 | 0.0140 | 0.0201 | 0.0264 | 26% |
| K–O | 2.740 | 1 | 0.0058 | 0.0069 | 0.0098 | 0.0134 | 0.0192 | 0.0252 | 25% |
| K–O | 2.757 | 1 | 0.0063 | 0.0081 | 0.0121 | 0.0169 | 0.0244 | 0.0321 | 27% |
| Ag–O | 2.443 | 1 | 0.0047 | 0.0059 | 0.0088 | 0.0122 | 0.0175 | 0.0230 | 37% |
| Ag–O | 2.534 | 1 | 0.0055 | 0.0083 | 0.0134 | 0.0190 | 0.0278 | 0.0367 | 20% |
| Ag–O | 2.543 | 1 | 0.0055 | 0.0080 | 0.0128 | 0.0182 | 0.0265 | 0.0350 | 21% |
| Ag–O | 2.545 | 1 | 0.0056 | 0.0078 | 0.0124 | 0.0176 | 0.0256 | 0.0338 | 23% |
| Ag–O | 2.551 | 1 | 0.0055 | 0.0080 | 0.0128 | 0.0181 | 0.0264 | 0.0348 | 20% |
| Ag–O | 2.570 | 1 | 0.0054 | 0.0080 | 0.0129 | 0.0183 | 0.0267 | 0.0353 | 18% |
| Ag–O | 2.590 | 1 | 0.0057 | 0.0085 | 0.0138 | 0.0196 | 0.0286 | 0.0378 | 15% |
| Ag–O | 2.617 | 1 | 0.0065 | 0.0107 | 0.0182 | 0.0263 | 0.0386 | 0.0511 | 13% |
| Ag–O | 2.647 | 1 | 0.0063 | 0.0101 | 0.0168 | 0.0242 | 0.0355 | 0.0470 | 10% |
| Ag–O | 2.681 | 1 | 0.0062 | 0.0104 | 0.0175 | 0.0252 | 0.0371 | 0.0491 | 11% |
| Ag–O | 2.694 | 1 | 0.0060 | 0.0090 | 0.0148 | 0.0212 | 0.0310 | 0.0409 | 7% |
| Ag–O | 2.748 | 1 | 0.0060 | 0.0087 | 0.0141 | 0.0200 | 0.0293 | 0.0387 | 6% |
| Sb–O | 1.931 | 1 | 0.0018 | 0.0018 | 0.0019 | 0.0021 | 0.0026 | 0.0031 | 71% |
| Sb–O | 1.933 | 1 | 0.0018 | 0.0018 | 0.0019 | 0.0021 | 0.0026 | 0.0031 | 70% |
| Sb–O | 1.940 | 1 | 0.0018 | 0.0018 | 0.0019 | 0.0022 | 0.0026 | 0.0032 | 68% |
| Sb–O | 1.944 | 1 | 0.0018 | 0.0018 | 0.0020 | 0.0022 | 0.0026 | 0.0032 | 68% |
| Sb–O | 1.945 | 1 | 0.0018 | 0.0019 | 0.0020 | 0.0022 | 0.0027 | 0.0033 | 70% |
| Sb–O | 1.949 | 1 | 0.0019 | 0.0019 | 0.0020 | 0.0023 | 0.0028 | 0.0034 | 68% |
| Sb–O | 1.950 | 1 | 0.0019 | 0.0019 | 0.0020 | 0.0023 | 0.0028 | 0.0034 | 69% |
| Sb–O | 1.951 | 1 | 0.0019 | 0.0019 | 0.0020 | 0.0023 | 0.0028 | 0.0034 | 68% |
| Sb–O | 1.952 | 1 | 0.0019 | 0.0019 | 0.0020 | 0.0022 | 0.0027 | 0.0033 | 66% |
| Sb–O | 1.952 | 1 | 0.0019 | 0.0019 | 0.0021 | 0.0023 | 0.0029 | 0.0035 | 67% |
| Sb–O | 1.953 | 1 | 0.0019 | 0.0019 | 0.0021 | 0.0023 | 0.0028 | 0.0034 | 68% |
| Sb–O | 1.953 | 1 | 0.0019 | 0.0019 | 0.0020 | 0.0022 | 0.0027 | 0.0033 | 65% |
| Sb–O | 1.955 | 1 | 0.0019 | 0.0019 | 0.0021 | 0.0023 | 0.0028 | 0.0034 | 64% |
| Sb–O | 1.958 | 1 | 0.0019 | 0.0019 | 0.0021 | 0.0023 | 0.0029 | 0.0035 | 65% |
| Sb–O | 1.959 | 1 | 0.0019 | 0.0019 | 0.0021 | 0.0023 | 0.0029 | 0.0035 | 68% |
| Sb–O | 1.959 | 1 | 0.0019 | 0.0019 | 0.0021 | 0.0023 | 0.0029 | 0.0035 | 67% |
| Sb–O | 1.959 | 1 | 0.0019 | 0.0019 | 0.0020 | 0.0023 | 0.0028 | 0.0034 | 64% |
| Sb–O | 1.960 | 1 | 0.0019 | 0.0019 | 0.0020 | 0.0023 | 0.0028 | 0.0034 | 66% |
| Sb–O | 1.961 | 1 | 0.0019 | 0.0019 | 0.0020 | 0.0023 | 0.0028 | 0.0034 | 66% |
| Sb–O | 1.961 | 1 | 0.0019 | 0.0019 | 0.0021 | 0.0023 | 0.0028 | 0.0035 | 63% |
| Sb–O | 1.962 | 1 | 0.0019 | 0.0019 | 0.0021 | 0.0024 | 0.0029 | 0.0036 | 63% |
| Sb–O | 1.963 | 1 | 0.0019 | 0.0020 | 0.0021 | 0.0024 | 0.0030 | 0.0036 | 64% |
| Sb–O | 1.963 | 1 | 0.0019 | 0.0019 | 0.0021 | 0.0024 | 0.0029 | 0.0036 | 63% |
| Sb–O | 1.963 | 1 | 0.0019 | 0.0020 | 0.0021 | 0.0024 | 0.0030 | 0.0037 | 63% |
| Sb–O | 1.964 | 1 | 0.0020 | 0.0020 | 0.0022 | 0.0025 | 0.0031 | 0.0037 | 66% |
| Sb–O | 1.965 | 1 | 0.0019 | 0.0020 | 0.0021 | 0.0024 | 0.0030 | 0.0037 | 66% |
| Sb–O | 1.965 | 1 | 0.0019 | 0.0020 | 0.0021 | 0.0024 | 0.0030 | 0.0037 | 62% |
| Sb–O | 1.966 | 1 | 0.0019 | 0.0020 | 0.0021 | 0.0024 | 0.0030 | 0.0036 | 65% |
| Sb–O | 1.966 | 1 | 0.0019 | 0.0019 | 0.0021 | 0.0023 | 0.0028 | 0.0035 | 65% |
| Sb–O | 1.967 | 1 | 0.0019 | 0.0019 | 0.0021 | 0.0023 | 0.0029 | 0.0035 | 63% |
| Sb–O | 1.967 | 1 | 0.0019 | 0.0020 | 0.0021 | 0.0024 | 0.0030 | 0.0037 | 65% |
| Sb–O | 1.967 | 1 | 0.0019 | 0.0020 | 0.0021 | 0.0024 | 0.0029 | 0.0035 | 64% |
| Sb–O | 1.968 | 1 | 0.0020 | 0.0020 | 0.0022 | 0.0025 | 0.0031 | 0.0038 | 65% |
| Sb–O | 1.968 | 1 | 0.0019 | 0.0020 | 0.0021 | 0.0024 | 0.0029 | 0.0036 | 63% |
| Sb–O | 1.968 | 1 | 0.0019 | 0.0020 | 0.0021 | 0.0024 | 0.0030 | 0.0036 | 63% |
| Sb–O | 1.968 | 1 | 0.0019 | 0.0020 | 0.0022 | 0.0024 | 0.0030 | 0.0037 | 65% |
| Sb–O | 1.969 | 1 | 0.0020 | 0.0020 | 0.0022 | 0.0025 | 0.0031 | 0.0038 | 67% |
| Sb–O | 1.970 | 1 | 0.0020 | 0.0020 | 0.0022 | 0.0025 | 0.0031 | 0.0038 | 65% |
| Sb–O | 1.970 | 1 | 0.0019 | 0.0020 | 0.0021 | 0.0024 | 0.0030 | 0.0037 | 63% |
| Sb–O | 1.970 | 1 | 0.0019 | 0.0019 | 0.0021 | 0.0023 | 0.0029 | 0.0035 | 63% |
| Sb–O | 1.971 | 1 | 0.0019 | 0.0020 | 0.0021 | 0.0024 | 0.0029 | 0.0035 | 65% |
| Sb–O | 1.971 | 1 | 0.0020 | 0.0020 | 0.0022 | 0.0025 | 0.0031 | 0.0037 | 61% |
| Sb–O | 1.971 | 1 | 0.0020 | 0.0020 | 0.0022 | 0.0024 | 0.0030 | 0.0037 | 63% |
| Sb–O | 1.972 | 1 | 0.0020 | 0.0020 | 0.0021 | 0.0024 | 0.0029 | 0.0036 | 64% |
| Sb–O | 1.973 | 1 | 0.0019 | 0.0020 | 0.0021 | 0.0024 | 0.0030 | 0.0037 | 63% |
| Sb–O | 1.973 | 1 | 0.0020 | 0.0020 | 0.0022 | 0.0024 | 0.0030 | 0.0037 | 62% |
| Sb–O | 1.973 | 1 | 0.0020 | 0.0020 | 0.0022 | 0.0025 | 0.0031 | 0.0038 | 62% |
| Sb–O | 1.973 | 1 | 0.0019 | 0.0019 | 0.0021 | 0.0024 | 0.0029 | 0.0035 | 62% |
| Sb–O | 1.973 | 1 | 0.0020 | 0.0020 | 0.0021 | 0.0024 | 0.0029 | 0.0036 | 64% |
| Sb–O | 1.975 | 1 | 0.0019 | 0.0020 | 0.0021 | 0.0024 | 0.0029 | 0.0036 | 63% |
| Sb–O | 1.976 | 1 | 0.0020 | 0.0020 | 0.0022 | 0.0025 | 0.0032 | 0.0039 | 65% |
| Sb–O | 1.977 | 1 | 0.0020 | 0.0020 | 0.0022 | 0.0025 | 0.0031 | 0.0038 | 63% |
| Sb–O | 1.977 | 1 | 0.0020 | 0.0021 | 0.0022 | 0.0026 | 0.0032 | 0.0039 | 65% |
| Sb–O | 1.977 | 1 | 0.0020 | 0.0020 | 0.0022 | 0.0025 | 0.0031 | 0.0038 | 61% |
| Sb–O | 1.977 | 1 | 0.0020 | 0.0020 | 0.0022 | 0.0025 | 0.0031 | 0.0038 | 63% |
| Sb–O | 1.979 | 1 | 0.0020 | 0.0020 | 0.0022 | 0.0025 | 0.0031 | 0.0039 | 63% |
| Sb–O | 1.979 | 1 | 0.0020 | 0.0020 | 0.0022 | 0.0025 | 0.0031 | 0.0039 | 62% |
| Sb–O | 1.980 | 1 | 0.0020 | 0.0020 | 0.0022 | 0.0026 | 0.0032 | 0.0039 | 65% |
| Sb–O | 1.980 | 1 | 0.0020 | 0.0020 | 0.0022 | 0.0025 | 0.0031 | 0.0038 | 64% |
| Sb–O | 1.981 | 1 | 0.0020 | 0.0020 | 0.0022 | 0.0025 | 0.0031 | 0.0038 | 63% |
| Sb–O | 1.984 | 1 | 0.0020 | 0.0021 | 0.0022 | 0.0026 | 0.0032 | 0.0039 | 64% |
| Sb–O | 1.987 | 1 | 0.0020 | 0.0021 | 0.0023 | 0.0026 | 0.0032 | 0.0040 | 60% |
| Sb–O | 1.988 | 1 | 0.0020 | 0.0021 | 0.0023 | 0.0026 | 0.0033 | 0.0041 | 63% |
| Sb–O | 1.989 | 1 | 0.0021 | 0.0021 | 0.0023 | 0.0027 | 0.0034 | 0.0042 | 62% |
| Sb–O | 1.998 | 1 | 0.0021 | 0.0022 | 0.0025 | 0.0029 | 0.0038 | 0.0047 | 59% |
| Sb–O | 1.998 | 1 | 0.0021 | 0.0022 | 0.0025 | 0.0029 | 0.0036 | 0.0045 | 61% |
| Sb–O | 2.005 | 1 | 0.0021 | 0.0022 | 0.0025 | 0.0029 | 0.0037 | 0.0046 | 59% |
| Sb–O | 2.010 | 1 | 0.0022 | 0.0022 | 0.0025 | 0.0029 | 0.0036 | 0.0045 | 59% |
| Sb–O | 2.017 | 1 | 0.0022 | 0.0023 | 0.0026 | 0.0030 | 0.0039 | 0.0048 | 60% |
| Sb–O | 2.020 | 1 | 0.0023 | 0.0023 | 0.0026 | 0.0031 | 0.0039 | 0.0049 | 59% |
| Sb–O | 2.028 | 1 | 0.0023 | 0.0024 | 0.0029 | 0.0034 | 0.0045 | 0.0057 | 54% |
| Sb–O | 2.053 | 1 | 0.0024 | 0.0025 | 0.0029 | 0.0035 | 0.0046 | 0.0058 | 54% |
| Hg–O | 2.287 | 1 | 0.0035 | 0.0053 | 0.0083 | 0.0115 | 0.0166 | 0.0218 | 45% |
| Hg–O | 2.345 | 1 | 0.0039 | 0.0050 | 0.0072 | 0.0099 | 0.0141 | 0.0184 | 32% |
| Hg–O | 2.353 | 1 | 0.0040 | 0.0050 | 0.0072 | 0.0098 | 0.0140 | 0.0183 | 32% |
| Hg–O | 2.383 | 1 | 0.0038 | 0.0058 | 0.0091 | 0.0126 | 0.0183 | 0.0240 | 39% |
| Hg–O | 2.395 | 1 | 0.0045 | 0.0066 | 0.0104 | 0.0146 | 0.0212 | 0.0279 | 24% |
| Hg–O | 2.418 | 1 | 0.0042 | 0.0068 | 0.0109 | 0.0154 | 0.0224 | 0.0295 | 42% |
| Hg–O | 2.435 | 1 | 0.0053 | 0.0096 | 0.0162 | 0.0233 | 0.0343 | 0.0454 | 6% |
| Hg–O | 2.471 | 1 | 0.0043 | 0.0069 | 0.0112 | 0.0158 | 0.0230 | 0.0303 | 29% |
| Hg–O | 2.483 | 1 | 0.0043 | 0.0068 | 0.0109 | 0.0153 | 0.0223 | 0.0294 | 33% |
| Hg–O | 2.556 | 1 | 0.0050 | 0.0092 | 0.0155 | 0.0223 | 0.0328 | 0.0434 | 21% |
| Hg–O | 2.604 | 1 | 0.0049 | 0.0085 | 0.0142 | 0.0204 | 0.0299 | 0.0395 | 22% |
| Hg–O | 2.713 | 1 | 0.0059 | 0.0132 | 0.0237 | 0.0346 | 0.0513 | 0.0680 | 18% |
| Tl–O | 2.546 | 1 | 0.0041 | 0.0059 | 0.0092 | 0.0128 | 0.0185 | 0.0243 | 38% |
| Tl–O | 2.617 | 1 | 0.0046 | 0.0076 | 0.0123 | 0.0175 | 0.0256 | 0.0338 | 26% |
| Tl–O | 2.620 | 1 | 0.0043 | 0.0065 | 0.0102 | 0.0144 | 0.0208 | 0.0274 | 35% |
| Tl–O | 2.649 | 1 | 0.0047 | 0.0073 | 0.0118 | 0.0167 | 0.0244 | 0.0321 | 27% |
| Tl–O | 2.675 | 1 | 0.0046 | 0.0074 | 0.0120 | 0.0171 | 0.0249 | 0.0329 | 26% |
| Tl–O | 2.745 | 1 | 0.0048 | 0.0082 | 0.0136 | 0.0195 | 0.0285 | 0.0377 | 21% |
| Tl–O | 2.758 | 1 | 0.0061 | 0.0103 | 0.0176 | 0.0253 | 0.0373 | 0.0493 | 5% |
| Tl–O | 2.793 | 1 | 0.0059 | 0.0100 | 0.0168 | 0.0242 | 0.0356 | 0.0472 | 1% |
| Tl–O | 2.828 | 1 | 0.0060 | 0.0101 | 0.0170 | 0.0245 | 0.0360 | 0.0477 | 1% |
| Tl–O | 2.857 | 1 | 0.0060 | 0.0098 | 0.0165 | 0.0238 | 0.0349 | 0.0462 | 3% |
| Tl–O | 2.866 | 1 | 0.0063 | 0.0111 | 0.0191 | 0.0276 | 0.0407 | 0.0540 | 2% |
| Tl–O | 3.140 | 1 | 0.0063 | 0.0117 | 0.0204 | 0.0295 | 0.0435 | 0.0577 | −5% |
| Ag–Hg | 2.853 | 1 | 0.0028 | 0.0055 | 0.0102 | 0.0151 | 0.0224 | 0.0298 | 70% |
| Ag–Hg | 2.865 | 1 | 0.0031 | 0.0069 | 0.0129 | 0.0192 | 0.0286 | 0.0381 | 64% |
| Tl–Ag | 2.985 | 1 | 0.0034 | 0.0077 | 0.0145 | 0.0215 | 0.0321 | 0.0427 | 49% |
| Tl–Ag | 3.000 | 1 | 0.0035 | 0.0079 | 0.0149 | 0.0221 | 0.0330 | 0.0439 | 51% |
| Tl–Ag | 3.045 | 1 | 0.0035 | 0.0085 | 0.0162 | 0.0241 | 0.0359 | 0.0478 | 47% |
| Hg–Hg | 2.541 | 1 | 0.0009 | 0.0011 | 0.0016 | 0.0023 | 0.0033 | 0.0044 | 81% |
| Hg–Hg | 2.572 | 1 | 0.0010 | 0.0013 | 0.0021 | 0.0029 | 0.0043 | 0.0057 | 87% |

Where a shell is narrow, a measurement sees its thermal σ² and the static variance of its lengths added together. By kind, and split at any gap of over 0.2 Å, these are:

| Pair | Contacts in the primitive cell | Mean length (Å) | Static variance (Å²) | Thermal σ² at 20 K (Å²) | At 300 K | Range of lengths (Å) | Range of σ² at 300 K |
| --- | --- | --- | --- | --- | --- | --- | --- |
| K–O | 24 | 2.639 | 0.0027 | 0.0052 | 0.0111 | 2.547 to 2.757 | 0.0083 to 0.0169 |
| Ag–O | 12 | 2.597 | 0.0065 | 0.0057 | 0.0200 | 2.443 to 2.748 | 0.0122 to 0.0263 |
| Sb–O | 72 | 1.971 | 0.0004 | 0.0020 | 0.0025 | 1.931 to 2.053 | 0.0021 to 0.0035 |
| Hg–O | 12 | 2.454 | 0.0134 | 0.0045 | 0.0171 | 2.287 to 2.713 | 0.0098 to 0.0346 |
| Tl–O from 2.55 Å | 11 | 2.723 | 0.0106 | 0.0052 | 0.0203 | 2.546 to 2.866 | 0.0128 to 0.0276 |
| Tl–O from 3.14 Å | 1 | 3.140 | 0.0000 | 0.0063 | 0.0295 | 3.140 to 3.140 | 0.0295 to 0.0295 |
| Ag–Hg | 2 | 2.859 | 0.0000 | 0.0029 | 0.0171 | 2.853 to 2.865 | 0.0151 to 0.0192 |
| Tl–Ag | 3 | 3.010 | 0.0007 | 0.0035 | 0.0225 | 2.985 to 3.045 | 0.0215 to 0.0241 |
| Hg–Hg | 2 | 2.556 | 0.0002 | 0.0010 | 0.0026 | 2.541 to 2.572 | 0.0023 to 0.0029 |

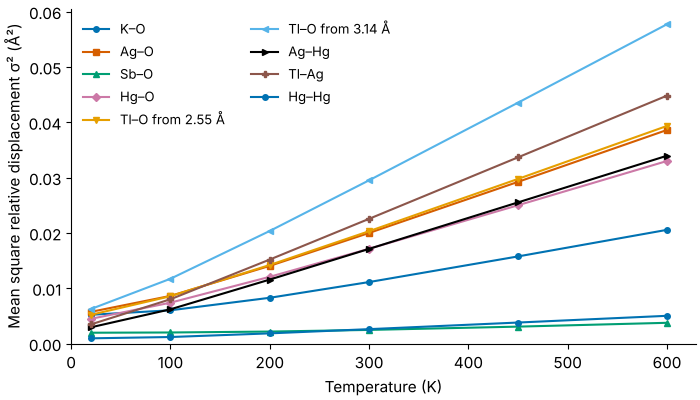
The mean σ² of each kind of near contact in F1-15. A stiff bond has a small value that rises slowly.

#### Pair distribution

Every pair within 13.5 Å adds a Gaussian of variance σ² at its distance. With ρᵢⱼ(r) the pairs of two elements per Å and per atom, each counted from both of its atoms, ρ the atoms per Å³ and w an element's weight, G(r) = Σ wᵢ·wⱼ·ρᵢⱼ(r)/(⟨w⟩²·r) − 4πr·ρ. Here ρ = 1/13.859. For X-rays w is taken as the atomic number, and for neutrons it is the natural element's scattering length in pymatgen's table. At 300 K, in 1/Å²:

| r (Å) | X-rays | neutrons |
| --- | --- | --- |
| 1.20 | −1.09 | −1.09 |
| 1.30 | −1.18 | −1.18 |
| 1.40 | −1.27 | −1.27 |
| 1.50 | −1.36 | −1.36 |
| 1.60 | −1.45 | −1.45 |
| 1.70 | −1.54 | −1.54 |
| 1.80 | −1.61 | −1.60 |
| 1.90 | 0.68 | 1.62 |
| 2.00 | 2.80 | 4.60 |
| 2.10 | −1.54 | −1.38 |
| 2.20 | −1.84 | −1.70 |
| 2.30 | −1.71 | −1.34 |
| 2.40 | −1.54 | −1.00 |
| 2.50 | −0.30 | −0.03 |
| 2.60 | 0.10 | 1.76 |
| 2.70 | −0.88 | 3.33 |
| 2.80 | −0.93 | 3.06 |
| 2.90 | −1.13 | 1.33 |
| 3.00 | −1.50 | −0.79 |
| 3.10 | −1.80 | −1.79 |
| 3.20 | −1.73 | −1.91 |
| 3.30 | −0.83 | −1.69 |
| 3.40 | 0.24 | −1.47 |
| 3.50 | 1.02 | −1.36 |
| 3.60 | 7.80 | 0.35 |
| 3.70 | 10.59 | 1.90 |
| 3.80 | 4.01 | 1.27 |
| 3.90 | 1.40 | 1.25 |
| 4.00 | −0.14 | 0.29 |
| 4.10 | −0.74 | −0.79 |
| 4.20 | −1.01 | −0.93 |
| 4.30 | −1.18 | −0.18 |
| 4.40 | −0.15 | 2.62 |
| 4.50 | 0.84 | 4.38 |
| 4.60 | −0.96 | 0.86 |
| 4.70 | −2.10 | −1.85 |
| 4.80 | −2.14 | −2.36 |
| 4.90 | −1.92 | −2.27 |
| 5.00 | −1.71 | −2.09 |
| 5.10 | −1.55 | −1.28 |
| 5.20 | −1.30 | 1.00 |
| 5.30 | −1.03 | 2.79 |
| 5.40 | −0.72 | 1.32 |
| 5.50 | 0.58 | 0.43 |
| 5.60 | −0.05 | −1.11 |
| 5.70 | −1.53 | −2.76 |
| 5.80 | −1.84 | −2.93 |
| 5.90 | −1.51 | −2.30 |
| 6.00 | −0.72 | −0.95 |
| 6.10 | −0.18 | 0.04 |
| 6.20 | 1.53 | 1.29 |
| 6.30 | 7.74 | 4.74 |
| 6.40 | 6.19 | 5.22 |
| 6.50 | 0.19 | 1.29 |
| 6.60 | −1.80 | −1.58 |
| 6.70 | −2.08 | −2.17 |
| 6.80 | −1.69 | −1.58 |
| 6.90 | −1.59 | −1.25 |
| 7.00 | −1.68 | −1.23 |
| 7.10 | −0.71 | −0.07 |
| 7.20 | 2.15 | 1.88 |
| 7.30 | 6.84 | 3.01 |
| 7.40 | 3.05 | 0.71 |
| 7.50 | −0.50 | −1.00 |
| 7.60 | −1.21 | −0.89 |
| 7.70 | −1.77 | 0.04 |
| 7.80 | −1.83 | 1.30 |
| 7.90 | −1.50 | 1.38 |
| 8.00 | −1.49 | −0.60 |

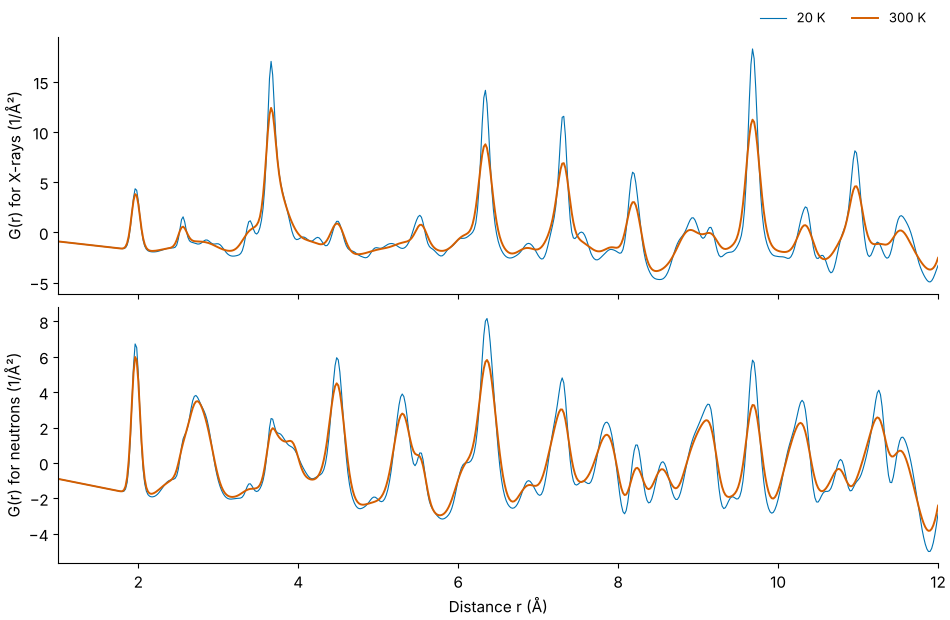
The reduced pair distribution function of F1-15 at 20 and 300 K, weighted for X-rays and for neutrons. The peaks' widths come from harmonic vibration alone, with no instrument's blur.

#### Kinetic energies and isotopes

An atom's kinetic energy K is half of its share of every mode's energy, and its mean force constant is its mass times its mean square angular frequency. K exceeds the classical 3kT/2 by an amount that, when hot, goes as the force constant over the mass, so among one element's sites the stiffest draws the heavy isotopes most. Modes too soft to count elsewhere are given their classical energy here. For a nominal isotope one unit heavier than the element's mean mass m, whether or not it has one, ln β = (K/kT − 3/2)/(m + 1), to first order in the mass. For the first site below at 300 K that is (55.764/25.852 − 1.5)/(16.00 + 1) = 38.65×10⁻³. Between two phases at equilibrium the difference of their 1000 ln β is the vibrational part of the fractionation, per thousand. In the heaviest elements the nucleus's size matters more.

| Element | Atoms | Nearest neighbour (Å) | K at 20 K (meV) | K at 300 K | K at 600 K | Force constant (N/m) | 1000 ln β at 300 K | At 600 K |
| --- | --- | --- | --- | --- | --- | --- | --- | --- |
| O | 1 | 1.949 | 42.473 | 55.764 | 87.030 | 251 | 38.65 | 10.78 |
| O | 1 | 1.959 | 42.946 | 55.740 | 86.964 | 249 | 38.60 | 10.70 |
| O | 1 | 1.958 | 42.740 | 55.644 | 86.913 | 247 | 38.38 | 10.65 |
| O | 1 | 1.944 | 43.326 | 56.163 | 87.246 | 257 | 39.56 | 11.03 |
| O | 1 | 2.020 | 41.519 | 53.771 | 85.663 | 212 | 34.12 | 9.22 |
| O | 1 | 1.970 | 42.553 | 55.286 | 86.669 | 240 | 37.56 | 10.37 |
| O | 1 | 1.968 | 41.853 | 54.969 | 86.502 | 236 | 36.84 | 10.18 |
| O | 1 | 1.965 | 42.430 | 55.432 | 86.788 | 244 | 37.90 | 10.50 |
| O | 1 | 1.940 | 43.736 | 56.560 | 87.502 | 264 | 40.46 | 11.32 |
| O | 1 | 1.963 | 42.424 | 55.258 | 86.662 | 240 | 37.50 | 10.36 |
| O | 1 | 1.969 | 42.343 | 55.196 | 86.620 | 239 | 37.36 | 10.31 |
| O | 1 | 1.998 | 42.052 | 54.386 | 86.059 | 223 | 35.52 | 9.67 |
| O | 1 | 1.968 | 42.597 | 55.237 | 86.632 | 239 | 37.45 | 10.33 |
| O | 1 | 1.964 | 42.136 | 55.147 | 86.614 | 239 | 37.25 | 10.31 |
| O | 1 | 1.952 | 44.025 | 56.252 | 87.246 | 256 | 39.76 | 11.03 |
| O | 1 | 1.962 | 42.987 | 55.834 | 87.035 | 251 | 38.81 | 10.78 |
| O | 1 | 2.010 | 41.762 | 54.217 | 85.963 | 220 | 35.13 | 9.57 |
| O | 1 | 1.961 | 44.230 | 56.245 | 87.217 | 255 | 39.75 | 10.99 |
| O | 1 | 1.973 | 42.431 | 54.987 | 86.467 | 235 | 36.88 | 10.14 |
| O | 1 | 1.952 | 42.493 | 55.625 | 86.930 | 248 | 38.33 | 10.67 |
| O | 1 | 1.973 | 42.462 | 55.266 | 86.661 | 240 | 37.52 | 10.36 |
| O | 1 | 1.953 | 43.848 | 56.088 | 87.143 | 253 | 39.39 | 10.91 |
| O | 1 | 1.960 | 43.925 | 56.009 | 87.072 | 251 | 39.21 | 10.83 |
| O | 1 | 1.998 | 41.660 | 54.308 | 86.042 | 223 | 35.34 | 9.65 |
| O | 1 | 1.955 | 43.414 | 56.045 | 87.149 | 254 | 39.29 | 10.92 |
| O | 1 | 1.971 | 44.017 | 55.946 | 87.013 | 249 | 39.07 | 10.76 |
| O | 1 | 1.967 | 43.703 | 56.209 | 87.210 | 255 | 39.67 | 10.98 |
| O | 1 | 1.971 | 42.567 | 55.042 | 86.490 | 235 | 37.01 | 10.16 |
| O | 1 | 1.971 | 42.796 | 55.244 | 86.618 | 239 | 37.47 | 10.31 |
| O | 1 | 1.933 | 42.426 | 55.926 | 87.160 | 255 | 39.02 | 10.93 |
| O | 1 | 1.963 | 43.139 | 55.736 | 86.945 | 248 | 38.59 | 10.68 |
| O | 1 | 1.966 | 44.265 | 56.119 | 87.114 | 252 | 39.46 | 10.87 |
| O | 1 | 1.967 | 43.625 | 55.714 | 86.882 | 246 | 38.54 | 10.61 |
| O | 1 | 1.968 | 43.054 | 55.750 | 86.947 | 248 | 38.62 | 10.68 |
| O | 1 | 1.931 | 42.621 | 56.011 | 87.207 | 256 | 39.21 | 10.98 |
| O | 1 | 1.961 | 43.084 | 55.575 | 86.840 | 245 | 38.22 | 10.56 |
| K | 1 | 2.569 | 14.845 | 40.960 | 78.664 | 69 | 2.10 | 0.53 |
| K | 1 | 2.556 | 15.246 | 41.069 | 78.719 | 73 | 2.21 | 0.56 |
| K | 1 | 2.547 | 14.303 | 40.987 | 78.679 | 70 | 2.13 | 0.54 |
| K | 1 | 2.573 | 14.375 | 40.997 | 78.684 | 70 | 2.14 | 0.54 |
| Ag | 1 | 2.534 | 7.215 | 39.292 | 77.815 | 44 | 0.18 | 0.05 |
| Ag | 1 | 2.443 | 7.148 | 39.285 | 77.811 | 44 | 0.18 | 0.05 |
| Sb | 1 | 1.931 | 22.874 | 44.406 | 80.531 | 587 | 1.77 | 0.47 |
| Sb | 1 | 1.952 | 23.031 | 44.392 | 80.519 | 584 | 1.77 | 0.47 |
| Sb | 1 | 1.944 | 22.990 | 44.403 | 80.525 | 585 | 1.77 | 0.47 |
| Sb | 1 | 1.940 | 22.904 | 44.391 | 80.520 | 585 | 1.77 | 0.47 |
| Sb | 1 | 1.962 | 22.784 | 44.305 | 80.471 | 575 | 1.74 | 0.46 |
| Sb | 1 | 1.961 | 23.294 | 44.549 | 80.604 | 601 | 1.82 | 0.48 |
| Sb | 1 | 1.953 | 23.036 | 44.416 | 80.531 | 586 | 1.78 | 0.47 |
| Sb | 1 | 1.952 | 22.985 | 44.394 | 80.519 | 584 | 1.77 | 0.47 |
| Sb | 1 | 1.968 | 23.188 | 44.493 | 80.572 | 594 | 1.80 | 0.48 |
| Sb | 1 | 1.933 | 23.087 | 44.498 | 80.581 | 597 | 1.80 | 0.48 |
| Sb | 1 | 1.951 | 23.028 | 44.432 | 80.540 | 588 | 1.78 | 0.47 |
| Sb | 1 | 1.950 | 23.012 | 44.441 | 80.546 | 589 | 1.78 | 0.47 |
| Hg | 1 | 2.345 | 7.525 | 39.514 | 77.929 | 119 | 0.14 | 0.04 |
| Hg | 1 | 2.353 | 7.421 | 39.494 | 77.919 | 116 | 0.14 | 0.03 |
| Hg | 1 | 2.395 | 7.225 | 39.443 | 77.893 | 108 | 0.13 | 0.03 |
| Hg | 1 | 2.287 | 7.477 | 39.503 | 77.923 | 117 | 0.14 | 0.04 |
| Tl | 1 | 2.546 | 5.816 | 39.130 | 77.734 | 58 | 0.07 | 0.02 |
| Tl | 1 | 2.617 | 5.842 | 39.125 | 77.731 | 57 | 0.07 | 0.02 |

### Limits

As a test, six supercells were drawn from the harmonic phonons' own distribution of displacements, with zero-point motion. This is the rms force that the harmonic constants miss in them, as a share of the whole, at the first of 100, 300 and 600 K where it passes 40%. The test's supercell is smaller than the phonons', and has harmonic constants of its own. A large share need not shift an element's mean frequency much.

| T (K) | All atoms of F1-15 | O | K | Ag | Sb | Hg | Tl |
| --- | --- | --- | --- | --- | --- | --- | --- |
| 300 | 23% | 20% | 48% | 43% | 21% | 58% | 37% |

The motion is harmonic, so the peaks are symmetric. These values have no error bar of their own. For Hg in F1-15 58% of the rms force isn't harmonic at 300 K, so that element's motion is rough from there. No separate long-range electric term is added to the phonons, so the splitting of longitudinal from transverse optical modes is missing at Γ and rough near it. Neutrons are strongly absorbed by natural Hg, and that absorption is left out.

## Optical properties of K2TlAgHg2Sb6O18 in polymorph F1-15

It is one ordered structure, in space group P1.

#### Set-up

The cell has 60 atoms, and these vectors in Å, which fix the axes x, y and z and all fractional coordinates: a₁ = (7.3560, -0.0007, 0.0031); a₂ = (-0.0019, 10.4214, -0.0018); a₃ = (-3.5878, -5.2066, 11.0378). The ground state is that of r²SCAN+rVV10 in VASP, at 600 eV on a 3×2×2 mesh, with 580 valence electrons.

```
       N       E                     dE             d eps       ncg     rms          rms(c)
DAV:   1    -0.969305767558E+03   -0.96931E+03   -0.18953E+01 10552   0.375E+01    0.638E+00
DAV:   2    -0.968974620877E+03    0.33115E+00   -0.24596E+00 10152   0.197E+01    0.289E+00
DAV:   3    -0.968962473988E+03    0.12147E-01   -0.65189E-01 10912   0.879E+00    0.128E+00
DAV:   4    -0.968980795157E+03   -0.18321E-01   -0.22652E-01 10408   0.405E+00    0.859E-01
DAV:   5    -0.968987637677E+03   -0.68425E-02   -0.75933E-02 10936   0.215E+00    0.632E-01
DAV:   6    -0.968986807810E+03    0.82987E-03   -0.18769E-02  9848   0.147E+00    0.431E-01
DAV:   7    -0.968986586889E+03    0.22092E-03   -0.61402E-03 10736   0.698E-01    0.138E-01
DAV:   8    -0.968986789280E+03   -0.20239E-03   -0.32526E-03  9744   0.432E-01    0.110E-01
DAV:   9    -0.968986816878E+03   -0.27598E-04   -0.61609E-04  8464   0.176E-01    0.655E-02
DAV:  10    -0.968986801019E+03    0.15860E-04   -0.16057E-04  6112   0.158E-01
   1 F= -.96898680E+03 E0= -.96898680E+03  d E =-.196964E-73
```

Its density was then held while many empty bands were found on other meshes. ε₂ is the sum of the squared dipoles of all the vertical transitions at each energy, broadened by Gaussians of 0.1 eV, since tetrahedra need too much memory in so large a cell. This treats electrons and holes as independent, so it has no excitons, no local fields and no transitions that need a phonon. These are the optical run's main settings.

```
ENCUT = 600
NBANDS = 530
ISMEAR = 0
SIGMA = 0.1
METAGGA = R2SCAN
LUSE_VDW = True
BPARAM = 11.95
CPARAM = 0.0093
ICHARG = 11
LOPTICS = True
OMEGAMAX = 120
NEDOS = 12001
CSHIFT = 1e-06
```

#### Convergence

Both meshes are moved off Γ by half a step, along each axis that has more than one point. A point that lies right on a light band's edge gives that edge too much weight, and here the edge is at Γ.

On the 2×2×1 mesh VASP's real part begins with the static tensor:

```
  frequency dependent      REAL DIELECTRIC FUNCTION (independent particle, no local field effects) density-density
     E(ev)        X           Y           Z
    0.000000    4.459677    4.490948    4.298092
```

On the 3×3×2 mesh VASP's real part begins with the static tensor:

```
  frequency dependent      REAL DIELECTRIC FUNCTION (independent particle, no local field effects) density-density
     E(ev)        X           Y           Z
    0.000000    4.459501    4.493362    4.325763
```

| Mesh | Distinct points | Bands | Complete to (eV) | Least direct gap (eV) | ε₁(0) along x | Along y | Along z | Mean |
| --- | --- | --- | --- | --- | --- | --- | --- | --- |
| 2×2×1 | 2 | 544 | 24.76 | 2.294 | 4.459 | 4.490 | 4.298 | 4.416 |
| 3×3×2 | 9 | 544 | 24.59 | 2.156 | 4.459 | 4.493 | 4.325 | 4.426 |

A run is complete up to its top band's lowest level, measured from the valence top. VASP rounds the number of bands up to suit its processors, so two meshes can have unlike numbers. The finer mesh is the one used from here on. As a check, the static limit was also summed directly from the dipoles at the mesh's points, as ε = 1 + (8π e²/V) Σ w r²/ΔE, where r² is the squared dipole as a mean over x, y and z, with e² = 14.400 eV Å, V = 846.20 Å³ and w each point's weight with its spins. That gives 4.426, against 4.426 from VASP. Up to 22 eV, where both runs are complete, this sum is 4.259 on the coarser mesh and 4.269 on the finer. The table shows how this sum and the oscillator strengths build up with the transitions' energy.

| Up to (eV) | ε₁(0) so far | Electrons' worth of strength |
| --- | --- | --- |
| 3 | 1.285 | 1.27 |
| 4 | 1.585 | 3.56 |
| 5 | 1.942 | 8.06 |
| 6 | 2.250 | 13.77 |
| 7 | 2.537 | 21.22 |
| 8 | 2.779 | 29.56 |
| 9 | 3.031 | 40.79 |
| 10 | 3.293 | 55.30 |
| 12 | 3.619 | 79.13 |
| 14 | 3.828 | 100.53 |
| 16 | 3.974 | 120.66 |
| 18 | 4.100 | 142.91 |
| 20 | 4.199 | 164.69 |
| 22 | 4.269 | 183.67 |
| 24 | 4.330 | 203.51 |
| 26 | 4.368 | 217.96 |
| 28 | 4.386 | 225.63 |
| 30 | 4.395 | 230.34 |
| all | 4.426 | 265.15 |

A complete set of bands would give about the cell's 580 electrons, so 315 are missing, all in transitions above 24.59 eV. One electron's strength at the energy ΔE adds (4π e² ħ²/mV)/ΔE² = 1.63 eV²/ΔE² to the static permittivity. So the permittivity here is too low, by at most 315 × 1.63/24.59² = 0.85, and by less as far as those transitions lie higher.

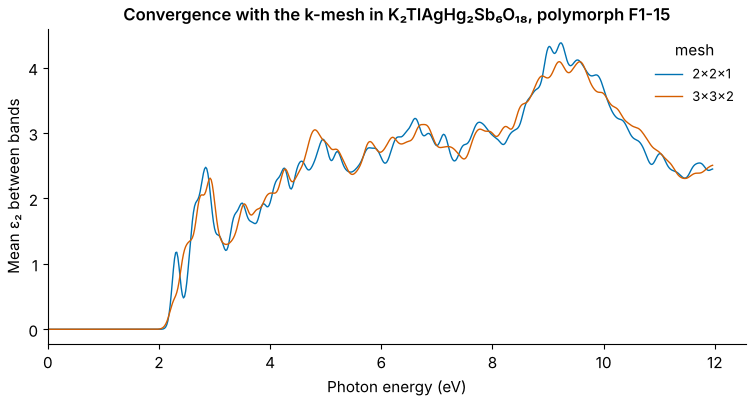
The mean ε₂ of transitions between bands on each k-mesh, as calculated, with no shift and no further smoothing.

#### The gap

The band edges were sought on the finer mesh and in a further run at the held density, at Γ and at the band edges' own points. These are VASP's levels in eV round the gap, where the edges and the least direct gap lie.

```
 k-point     5 :       0.5000    0.5000    0.2500
  band No.  band energies     occupation
    289       3.8603      2.00000
    290       4.1769      2.00000
    291       6.6148      0.00000
    292       6.7243      0.00000
 k-point     3 :       0.0000    0.0000    0.0000
  band No.  band energies     occupation
    289       3.8296      2.00000
    290       3.9648      2.00000
    291       5.9309      0.00000
    292       6.7921      0.00000
```

So r²SCAN+rVV10 has the valence top at (0.5, 0.5, 0.25) and the conduction bottom at Γ, and its gap is 5.9309 − 4.1769 = 1.754 eV. The least direct gap is 1.966 eV, at Γ.

A semilocal functional tends to make gaps too narrow, so the levels were calculated again in the hybrid HSE06. A gap needs fewer k-points than a spectrum does. It was run at 500 eV on a 2×2×1 mesh, with the band edges' own points added at no weight where the mesh lacks them. r²SCAN was run first with the same settings and no rVV10, to give the starting orbitals and a gap to compare with.

```
 k-point     4 :       0.5000    0.5000    0.0000
  band No.  band energies     occupation
    289       3.8974      2.00000
    290       4.2041      2.00000
    291       6.6057      0.00000
    292       6.8386      0.00000
 k-point     1 :       0.0000    0.0000    0.0000
  band No.  band energies     occupation
    289       3.8478      2.00000
    290       3.9833      2.00000
    291       5.9590      0.00000
    292       6.8299      0.00000
```

Its gap is 5.9590 − 4.2041 = 1.755 eV, and its least direct gap among these few points 1.976 eV. The hybrid then took these settings and cycles.

```
ENCUT = 500
NBANDS = 304
GGA = PE
LHFCALC = True
HFSCREEN = 0.20787
PRECFOCK = Fast
```

```
       N       E                     dE             d eps       ncg     rms          rms(c)
DAV:   1    -0.407077322796E+03   -0.40708E+03   -0.76982E+00  5264   0.157E+01    0.165E+00
DAV:   2    -0.407212033921E+03   -0.13471E+00   -0.10625E+00  5984   0.741E+00    0.213E+00
DAV:   3    -0.407222964357E+03   -0.10930E-01   -0.17029E-01  5424   0.260E+00    0.172E+00
DAV:   4    -0.407225310948E+03   -0.23466E-02   -0.61251E-02  4576   0.161E+00    0.141E+00
DAV:   5    -0.407226744047E+03   -0.14331E-02   -0.25648E-02  4080   0.963E-01    0.101E+00
DAV:   6    -0.407226819529E+03   -0.75482E-04   -0.79376E-03  3088   0.817E-01    0.772E-01
DAV:   7    -0.407226431199E+03    0.38833E-03   -0.17351E-03  1760   0.558E-01
   1 F= -.40722643E+03 E0= -.40722643E+03  d E =-.583279E-20
```

These are its levels at every point that was run.

```
 k-point     1 :       0.0000    0.0000    0.0000
  band No.  band energies     occupation
    289       3.3657      2.00000
    290       3.5321      2.00000
    291       6.1213      0.00000
    292       7.1549      0.00000
 k-point     2 :       0.5000    0.0000    0.0000
  band No.  band energies     occupation
    289       3.4557      2.00000
    290       3.6318      2.00000
    291       6.9968      0.00000
    292       7.2195      0.00000
 k-point     3 :       0.0000    0.5000    0.0000
  band No.  band energies     occupation
    289       3.3012      2.00000
    290       3.5158      2.00000
    291       6.6121      0.00000
    292       7.0351      0.00000
 k-point     4 :       0.5000    0.5000    0.0000
  band No.  band energies     occupation
    289       3.4585      2.00000
    290       3.7437      2.00000
    291       6.8841      0.00000
    292       7.1414      0.00000
 k-point     5 :       0.5000    0.3333    0.0000
  band No.  band energies     occupation
    289       3.4575      2.00000
    290       3.7177      2.00000
    291       6.9115      0.00000
    292       7.1564      0.00000
```

The valence top lies at (0.5, 0.5, 0) and the conduction bottom at Γ, so the gap is 6.1213 − 3.7437 = 2.378 eV. Among these points the least direct gap is 2.589 eV, at Γ. At the same settings the hybrid thus changes the gap by +0.623 eV. Those settings, with no rVV10, a lower cutoff and fewer points, take the gap from r²SCAN+rVV10's 1.754 to 1.755 eV, which no error bar here covers. Against the gap of the spectrum's own bands, HSE06's lies 2.3776 − 1.7540 = 0.6236 eV higher. Moving all their empty levels up by that puts their least direct gap at 1.966 + 0.624 = 2.59 eV.

For an error bar both were run again on a 2×1×1 mesh. First r²SCAN, then HSE06:

```
 k-point     3 :       0.5000    0.3333    0.0000
  band No.  band energies     occupation
    289       3.8961      2.00000
    290       4.1696      2.00000
    291       6.6252      0.00000
    292       6.8500      0.00000
 k-point     1 :       0.0000    0.0000    0.0000
  band No.  band energies     occupation
    289       3.8430      2.00000
    290       3.9726      2.00000
    291       5.9587      0.00000
    292       6.8212      0.00000
```

```
 k-point     3 :       0.5000    0.3333    0.0000
  band No.  band energies     occupation
    289       3.4590      2.00000
    290       3.7182      2.00000
    291       6.9029      0.00000
    292       7.1487      0.00000
 k-point     1 :       0.0000    0.0000    0.0000
  band No.  band energies     occupation
    289       3.3599      2.00000
    290       3.5233      2.00000
    291       6.1294      0.00000
    292       7.1519      0.00000
```

Here the gaps are 5.9587 − 4.1696 = 1.789 eV and 6.1294 − 3.7182 = 2.411 eV, so the hybrid's change is +0.622 eV. HSE06's gaps on the two meshes differ by |2.3776 − 2.4112| = 0.0336 eV.

Heavy atoms' orbitals make up part of the band edges, so r²SCAN was also run with spinors and spin–orbit coupling, self-consistently on a 2×2×1 mesh with the band edges' own points added. These are the edges without the coupling, and then with it, where each level holds one electron.

```
 k-point     4 :       0.5000    0.5000    0.0000
  band No.  band energies     occupation
    289       3.8965      2.00000
    290       4.2033      2.00000
    291       6.6048      0.00000
    292       6.8376      0.00000
 k-point     1 :       0.0000    0.0000    0.0000
  band No.  band energies     occupation
    289       3.8472      2.00000
    290       3.9826      2.00000
    291       5.9588      0.00000
    292       6.8289      0.00000
```

```
 k-point     4 :       0.5000    0.5000    0.0000
  band No.  band energies     occupation
    577       3.9000      1.00000
    578       3.9000      1.00000
    579       4.2107      1.00000
    580       4.2107      1.00000
    581       6.5852      0.00000
    582       6.5852      0.00000
    583       6.8210      0.00000
    584       6.8210      0.00000
 k-point     1 :       0.0000    0.0000    0.0000
  band No.  band energies     occupation
    577       3.8573      1.00000
    578       3.8573      1.00000
    579       3.9895      1.00000
    580       3.9895      1.00000
    581       5.9555      0.00000
    582       5.9555      0.00000
    583       6.8113      0.00000
    584       6.8113      0.00000
```

The gap goes from 5.9588 − 4.2033 = 1.756 eV to 5.9555 − 4.2107 = 1.745 eV, a change of -0.011 eV. Added to HSE06's gap, that gives 2.37 eV. The spectrum below leaves the coupling out.

#### Which transitions are allowed

A transition's oscillator strength along an axis is f = ΔE |r|² / (ħ²/2m), with r the dipole between its two states, read from VASP's file WAVEDER. It is added up over degenerate levels, for one spin. ħ²/2m is 3.810 eV Å². Here and below, physical constants are CODATA's. V1 is the highest filled band and C1 the lowest empty one. Here a transition counts as allowed if f reaches 0.05 along some axis, as forbidden if it stays under 0.001, and as weak in between. These are the lowest at the points of the further run, among those from at most the 11 highest filled bands to at most the 7 lowest empty ones, with r²SCAN+rVV10's own energies.

At (-0.167, -0.167, 0.25):

| ΔE (eV) | From | To | r² along x, y, z (Å²) | f along x | f along y | f along z | Kind |
| --- | --- | --- | --- | --- | --- | --- | --- |
| 2.156 | V1 (O p 42%, Ag d 19% and Hg s 17%) | C1 (Sb s 43%, O p 29% and O s 14%) | 0.0496, 0.0445, 0.0329 | 0.0281 | 0.0252 | 0.0186 | weak |
| 2.347 | V2 (O p 52%, Tl s 13%, Hg s 12% and Ag d 11%) | C1 (Sb s 43%, O p 29% and O s 14%) | 0.0036, 0.0184, 0.0056 | 0.0022 | 0.0113 | 0.0034 | weak |
| 2.511 | V3 (O p 48% and Ag d 45%) | C1 (Sb s 43%, O p 29% and O s 14%) | 0.0035, 0.0215, 0.0022 | 0.0023 | 0.0142 | 0.0015 | weak |
| 2.555 | V4 (O p 48% and Ag d 45%) | C1 (Sb s 43%, O p 29% and O s 14%) | 0.0328, 0.0272, 0.0014 | 0.0220 | 0.0183 | 0.0009 | weak |
| 2.604 | V5 (O p 49% and Ag d 47%) | C1 (Sb s 43%, O p 29% and O s 14%) | 0.0051, 0.0133, 0.0118 | 0.0035 | 0.0091 | 0.0081 | weak |
| 2.667 | V6 (O p 48% and Ag d 46%) | C1 (Sb s 43%, O p 29% and O s 14%) | 0.0212, 0.0052, 0.0074 | 0.0148 | 0.0037 | 0.0052 | weak |
| 2.741 | V1 (O p 42%, Ag d 19% and Hg s 17%) | C2 (Hg s 43% and O p 30%) | 0.4849, 0.4023, 0.0884 | 0.3488 | 0.2894 | 0.0636 | allowed |
| 2.765 | V7 (O p 51%, Ag d 22% and Tl s 12%) | C1 (Sb s 43%, O p 29% and O s 14%) | 0.1154, 0.0810, 0.0098 | 0.0837 | 0.0588 | 0.0071 | allowed |
| 2.883 | V8 (O p 84%) | C1 (Sb s 43%, O p 29% and O s 14%) | 0.0647, 0.0222, 0.0122 | 0.0490 | 0.0168 | 0.0093 | weak |
| 2.932 | V2 (O p 52%, Tl s 13%, Hg s 12% and Ag d 11%) | C2 (Hg s 43% and O p 30%) | 0.0116, 0.1532, 0.0247 | 0.0089 | 0.1178 | 0.0190 | allowed |
| 2.935 | V9 (O p 90%) | C1 (Sb s 43%, O p 29% and O s 14%) | 0.0220, 0.0010, 0.0008 | 0.0169 | 0.0008 | 0.0006 | weak |
| 2.953 | V1 (O p 42%, Ag d 19% and Hg s 17%) | C3 (Hg s 41% and O p 30%) | 0.1823, 0.1324, 0.0205 | 0.1414 | 0.1026 | 0.0159 | allowed |

At (0.5, 0.333, 0):

| ΔE (eV) | From | To | r² along x, y, z (Å²) | f along x | f along y | f along z | Kind |
| --- | --- | --- | --- | --- | --- | --- | --- |
| 2.431 | V1 (O p 43%, Ag d 21% and Hg s 16%) | C1 (Hg s 36% and O p 28%) | 0.8428, 0.4698, 0.1101 | 0.5377 | 0.2997 | 0.0703 | allowed |
| 2.652 | V1 (O p 43%, Ag d 21% and Hg s 16%) | C2 (Hg s 36% and O p 30%) | 0.2177, 0.2828, 0.0005 | 0.1515 | 0.1968 | 0.0003 | allowed |
| 2.717 | V2 (O p 52% and Hg s 19%) | C1 (Hg s 36% and O p 28%) | 0.1524, 0.2237, 0.0004 | 0.1087 | 0.1595 | 0.0003 | allowed |
| 2.847 | V3 (O p 48%, Ag d 27% and Tl s 16%) | C1 (Hg s 36% and O p 28%) | 0.1026, 0.0537, 0.0406 | 0.0767 | 0.0401 | 0.0304 | allowed |
| 2.938 | V2 (O p 52% and Hg s 19%) | C2 (Hg s 36% and O p 30%) | 0.2647, 0.2347, 0.1626 | 0.2041 | 0.1810 | 0.1253 | allowed |
| 2.939 | V4 (O p 53% and Ag d 33%) | C1 (Hg s 36% and O p 28%) | 0.0398, 0.0084, 0.0072 | 0.0307 | 0.0065 | 0.0055 | weak |
| 3.012 | V5 (O p 49% and Ag d 47%) | C1 (Hg s 36% and O p 28%) | 0.0029, 0.0257, 0.0258 | 0.0023 | 0.0203 | 0.0204 | weak |
| 3.045 | V6 (O p 49% and Ag d 46%) | C1 (Hg s 36% and O p 28%) | 0.0041, 0.0020, 0.0042 | 0.0032 | 0.0016 | 0.0033 | weak |
| 3.068 | V3 (O p 48%, Ag d 27% and Tl s 16%) | C2 (Hg s 36% and O p 30%) | 0.1027, 0.1318, 0.0168 | 0.0827 | 0.1061 | 0.0135 | allowed |
| 3.072 | V1 (O p 43%, Ag d 21% and Hg s 16%) | C3 (O p 32% and Tl p 16%) | 0.0271, 0.0253, 0.0320 | 0.0218 | 0.0204 | 0.0258 | weak |
| 3.160 | V4 (O p 53% and Ag d 33%) | C2 (Hg s 36% and O p 30%) | 0.1215, 0.0750, 0.0172 | 0.1008 | 0.0622 | 0.0142 | allowed |
| 3.190 | V7 (O p 60%, Tl s 19% and Ag d 12%) | C1 (Hg s 36% and O p 28%) | 0.0473, 0.0375, 0.0005 | 0.0396 | 0.0314 | 0.0005 | weak |

At Γ:

| ΔE (eV) | From | To | r² along x, y, z (Å²) | f along x | f along y | f along z | Kind |
| --- | --- | --- | --- | --- | --- | --- | --- |
| 1.966 | V1 (O p 42%, Ag d 18% and Hg s 18%) | C1 (Sb s 45%, O p 28% and O s 14%) | 0.0020, 0.0102, 0.0001 | 0.0010 | 0.0053 | 0.0001 | weak |
| 2.101 | V2 (O p 51%, Tl s 14%, Ag d 12% and Hg s 11%) | C1 (Sb s 45%, O p 28% and O s 14%) | 0.0033, 0.0004, 0.0053 | 0.0018 | 0.0002 | 0.0029 | weak |
| 2.277 | V3 (O p 49% and Ag d 47%) | C1 (Sb s 45%, O p 28% and O s 14%) | 0.0018, 0.0030, 0.0025 | 0.0011 | 0.0018 | 0.0015 | weak |
| 2.303 | V4 (O p 49% and Ag d 47%) | C1 (Sb s 45%, O p 28% and O s 14%) | 0.0000, 0.0093, 0.0002 | 0.0000 | 0.0056 | 0.0001 | weak |
| 2.383 | V5 (O p 49% and Ag d 46%) | C1 (Sb s 45%, O p 28% and O s 14%) | 0.0008, 0.0006, 0.0018 | 0.0005 | 0.0004 | 0.0011 | weak |
| 2.417 | V6 (Ag d 48% and O p 47%) | C1 (Sb s 45%, O p 28% and O s 14%) | 0.0000, 0.0006, 0.0022 | 0.0000 | 0.0004 | 0.0014 | weak |
| 2.646 | V7 (O p 69% and Tl s 13%) | C1 (Sb s 45%, O p 28% and O s 14%) | 0.0007, 0.0006, 0.0026 | 0.0005 | 0.0004 | 0.0018 | weak |
| 2.680 | V8 (O p 91%) | C1 (Sb s 45%, O p 28% and O s 14%) | 0.0019, 0.0000, 0.0029 | 0.0013 | 0.0000 | 0.0021 | weak |
| 2.716 | V9 (O p 93%) | C1 (Sb s 45%, O p 28% and O s 14%) | 0.0000, 0.0004, 0.0000 | 0.0000 | 0.0003 | 0.0000 | forbidden |
| 2.806 | V10 (O p 86%) | C1 (Sb s 45%, O p 28% and O s 14%) | 0.0001, 0.0019, 0.0006 | 0.0001 | 0.0014 | 0.0004 | weak |
| 2.827 | V1 (O p 42%, Ag d 18% and Hg s 18%) | C2 (Hg s 46% and O p 29%) | 0.2542, 0.4386, 0.0410 | 0.1886 | 0.3255 | 0.0304 | allowed |
| 2.839 | V11 (O p 67% and Ag d 11%) | C1 (Sb s 45%, O p 28% and O s 14%) | 0.0035, 0.0050, 0.0102 | 0.0026 | 0.0037 | 0.0076 | weak |

The lowest transition, at Γ, goes from O p 42%, Ag d 18% and Hg s 18% to Sb s 45%, O p 28% and O s 14%. It is weak, with f = 0.005 along y. The lowest allowed one at the points listed lies 0.465 eV higher, at (0.5, 0.333, 0).

#### The spectrum

These are rows of VASP's imaginary part, every 0.1 eV and then every 0.5, on the 3×3×2 mesh, from just under the gap, before any shift.

```
  frequency dependent IMAGINARY DIELECTRIC FUNCTION (independent particle, no local field effects) density-density
     E(ev)      X         Y         Z
    1.700000    0.000000    0.000000    0.000000
    1.800000    0.000000    0.000000    0.000000
    1.900000    0.000060    0.000053    0.000041
    2.000000    0.004089    0.003591    0.003077
    2.100000    0.055605    0.047255    0.060487
    2.200000    0.241491    0.209177    0.389789
    2.300000    0.474191    0.449985    0.580577
    2.400000    1.214429    1.141520    0.494396
    2.500000    1.977539    1.387715    0.565446
    2.600000    1.995913    1.518885    0.760172
    2.700000    1.974905    2.542673    1.108142
    2.800000    2.339599    2.479728    1.236485
    2.900000    2.484747    2.584107    1.773932
    3.000000    1.948379    2.025647    1.868143
    3.100000    1.351596    1.272349    1.617907
    3.200000    1.272986    1.363879    1.292230
    3.300000    1.459961    1.553080    0.953994
    3.400000    1.737904    1.821533    1.008472
    3.500000    1.896762    2.264016    1.537090
    3.600000    1.586752    2.292504    1.605070
    3.700000    1.686649    2.142988    1.455882
    3.800000    2.095432    2.007379    1.410270
    3.900000    2.096616    2.150683    1.702866
    4.000000    2.170899    2.161120    1.934246
    4.100000    2.136162    1.999551    2.125021
    4.200000    2.156844    1.983868    2.795840
    4.300000    2.231299    1.950349    3.083458
    4.400000    2.259717    1.892403    2.601870
    4.500000    2.492273    2.137120    2.489457
    4.600000    2.625780    2.570045    2.473058
    4.700000    2.804302    3.184786    2.640831
    4.800000    3.023126    3.408821    2.766792
    4.900000    2.859635    3.297511    2.682461
    5.000000    2.620860    3.303971    2.607101
    5.100000    2.513487    3.027949    2.755476
    5.200000    2.630090    2.664519    2.944985
    5.300000    2.709119    2.369382    2.754790
    5.400000    2.366683    2.353368    2.589657
    5.500000    2.096250    2.489823    2.561658
    5.600000    2.134488    2.655881    2.629163
    5.700000    2.291272    2.802760    3.050894
    5.800000    2.570181    2.775004    3.215845
    5.900000    2.715175    2.704719    2.890340
    6.000000    2.789914    2.680633    2.662102
    6.100000    2.877331    2.791767    2.776677
    6.200000    2.958520    2.806500    3.079330
    6.300000    2.946509    2.855618    2.771227
    6.400000    2.860730    3.059018    2.615272
    6.500000    2.755652    3.083746    2.823307
    6.600000    2.839034    3.020939    3.053928
    6.700000    3.224515    2.952023    3.164630
    6.800000    3.423201    2.935515    3.025326
    6.900000    3.200865    2.885267    2.888041
    7.000000    2.893448    2.694674    2.817887
    7.100000    2.756829    2.742090    2.869636
    7.200000    2.827666    2.734539    2.819344
    7.300000    2.814201    2.694267    2.789626
    7.400000    2.653277    2.688612    2.682833
    7.500000    2.589669    2.643036    2.589065
    7.600000    2.810981    2.675173    2.853439
    7.700000    2.996146    2.904710    3.116977
    7.800000    3.023458    3.021529    3.112576
    7.900000    2.887168    3.109273    3.091402
    8.000000    2.870204    3.045295    3.054189
    8.100000    2.989102    2.977505    2.932523
    8.200000    3.167369    3.067655    3.034771
    8.300000    3.196633    2.975493    3.031461
    8.400000    3.251670    2.988771    3.218827
    8.500000    3.349762    3.324957    3.492875
    8.600000    3.311608    3.548426    3.528422
    8.700000    3.504824    3.584615    3.665459
    8.800000    3.684508    3.791701    3.864211
    8.900000    3.778689    4.000221    3.830985
    9.000000    3.791060    3.827856    3.929885
    9.100000    4.009957    3.825923    4.045481
    9.200000    4.095516    4.132091    4.058148
    9.300000    3.922834    4.067233    3.975771
    9.400000    3.905492    3.954095    3.957019
    9.500000    4.008966    4.095285    4.019767
    9.600000    4.107413    4.158686    3.958733
    9.700000    3.857619    4.075041    3.786211
    9.800000    3.651456    3.830119    3.655418
    9.900000    3.580874    3.617831    3.660206
   10.000000    3.600358    3.514353    3.696817
   10.100000    3.579143    3.293053    3.562139
   10.200000    3.499886    3.237398    3.442079
   10.300000    3.370891    3.215914    3.319337
   10.400000    3.294304    3.046859    3.211211
   10.500000    3.250488    3.016506    3.102509
   10.600000    3.131304    2.991979    3.114950
   10.700000    2.996687    2.992845    3.037064
   10.800000    2.849929    2.879268    2.922814
   10.900000    2.680122    2.774357    2.831069
   11.000000    2.628359    2.773267    2.715922
   11.100000    2.579107    2.745879    2.545307
   11.200000    2.438423    2.727538    2.443110
   11.300000    2.258587    2.591607    2.382369
   11.400000    2.232841    2.425415    2.301964
   11.500000    2.209919    2.391825    2.334928
   11.600000    2.301194    2.389529    2.404518
   11.700000    2.422149    2.338113    2.396779
   11.800000    2.421060    2.383347    2.459583
   11.900000    2.477388    2.430265    2.549681
   12.000000    2.550942    2.399350    2.580177
   12.500000    2.297912    2.239763    2.373465
   13.000000    1.995823    2.029306    1.973766
   13.500000    1.967133    1.924009    1.993742
   14.000000    1.929740    1.882867    1.966039
   14.500000    1.710411    1.784377    1.730293
   15.000000    1.631414    1.690736    1.610820
   15.500000    1.705480    1.623856    1.652109
   16.000000    1.856698    1.814953    1.817658
   16.500000    1.830511    1.840951    1.764663
   17.000000    1.671449    1.625687    1.628226
   17.500000    1.661891    1.623950    1.622165
   18.000000    1.618468    1.495840    1.491941
   18.500000    1.591067    1.518011    1.598948
   19.000000    1.446023    1.532942    1.495542
   19.500000    1.400227    1.324260    1.397323
   20.000000    1.361970    1.325318    1.253644
   20.500000    1.244644    1.230033    1.242213
   21.000000    1.161793    1.114628    1.174513
   21.500000    1.064738    1.082878    1.108299
   22.000000    0.971378    0.967368    1.006518
   22.500000    0.961362    0.968985    0.988337
   23.000000    1.193833    1.223877    1.229507
   23.500000    1.118914    1.136098    1.181009
   24.000000    1.066772    1.129947    1.122234
```

Every transition under 30 eV was moved up by the 0.624 eV that brings the gap to HSE06's, with its dipole kept, and ε₁ was found again. That takes the mean static permittivity from 4.43 to 4.13, with principal values from 3.95 to 4.25.

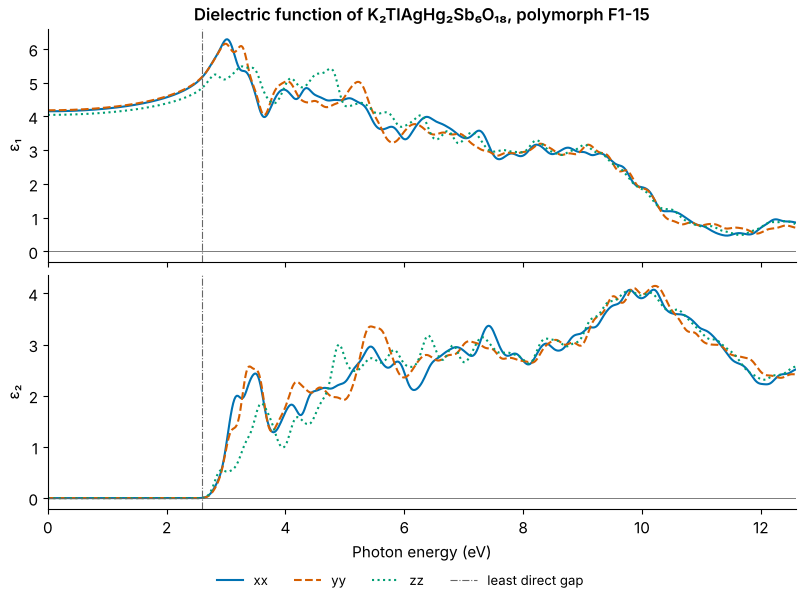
The real (top) and imaginary (bottom) diagonal parts of the dielectric tensor from independent transitions in r²SCAN+rVV10, moved up by 0.62 eV to HSE06's gap, smoothed by 0.05 eV.

The table gives the tensor that results, in the axes above, each value as a mean over 0.02 eV. The complex index is n + ik = √ε, the absorption coefficient is α = 4πk/λ, and the reflectance face on is |(√ε − 1)/(√ε + 1)|². In the table n, k and α are those of the mean of the tensor's diagonal, and R is the mean over its three principal polarisations.

| Energy (eV) | ε₁ xx | ε₁ yy | ε₁ zz | ε₁ xy | ε₁ xz | ε₁ yz | ε₂ xx | ε₂ yy | ε₂ zz | ε₂ xy | ε₂ xz | ε₂ yz | n | k | α (1/µm) | R (%) |
| --- | --- | --- | --- | --- | --- | --- | --- | --- | --- | --- | --- | --- | --- | --- | --- | --- |
| 0.0 | 4.15 | 4.18 | 4.05 | 0.00 | 0.14 | 0.03 | 0.00 | 0.00 | 0.00 | 0.00 | 0.00 | 0.00 | 2.032 | 0.000 | 0.00 | 11.6 |
| 0.5 | 4.17 | 4.20 | 4.06 | 0.00 | 0.14 | 0.03 | 0.00 | 0.00 | 0.00 | 0.00 | 0.00 | 0.00 | 2.037 | 0.000 | 0.00 | 11.6 |
| 1.0 | 4.24 | 4.27 | 4.12 | -0.01 | 0.15 | 0.03 | 0.00 | 0.00 | 0.00 | 0.00 | 0.00 | 0.00 | 2.051 | 0.000 | 0.00 | 11.9 |
| 1.5 | 4.36 | 4.39 | 4.22 | -0.01 | 0.17 | 0.02 | 0.00 | 0.00 | 0.00 | 0.00 | 0.00 | 0.00 | 2.078 | 0.000 | 0.00 | 12.3 |
| 1.6 | 4.39 | 4.42 | 4.24 | -0.02 | 0.18 | 0.02 | 0.00 | 0.00 | 0.00 | 0.00 | 0.00 | 0.00 | 2.086 | 0.000 | 0.00 | 12.4 |
| 1.7 | 4.43 | 4.46 | 4.27 | -0.02 | 0.18 | 0.02 | 0.00 | 0.00 | 0.00 | 0.00 | 0.00 | 0.00 | 2.094 | 0.000 | 0.00 | 12.5 |
| 1.8 | 4.47 | 4.50 | 4.31 | -0.02 | 0.19 | 0.02 | 0.00 | 0.00 | 0.00 | 0.00 | 0.00 | 0.00 | 2.103 | 0.000 | 0.00 | 12.6 |
| 1.9 | 4.51 | 4.54 | 4.34 | -0.03 | 0.20 | 0.02 | 0.00 | 0.00 | 0.00 | 0.00 | 0.00 | 0.00 | 2.114 | 0.000 | 0.00 | 12.8 |
| 2.0 | 4.57 | 4.60 | 4.39 | -0.03 | 0.21 | 0.01 | 0.00 | 0.00 | 0.00 | 0.00 | 0.00 | 0.00 | 2.125 | 0.000 | 0.00 | 13.0 |
| 2.1 | 4.63 | 4.66 | 4.43 | -0.04 | 0.22 | 0.01 | 0.00 | 0.00 | 0.00 | 0.00 | 0.00 | 0.00 | 2.138 | 0.000 | 0.00 | 13.1 |
| 2.2 | 4.70 | 4.72 | 4.49 | -0.05 | 0.24 | 0.00 | 0.00 | 0.00 | 0.00 | 0.00 | 0.00 | 0.00 | 2.153 | 0.000 | 0.00 | 13.4 |
| 2.3 | 4.78 | 4.80 | 4.55 | -0.06 | 0.25 | 0.00 | 0.00 | 0.00 | 0.00 | 0.00 | 0.00 | 0.00 | 2.170 | 0.000 | 0.00 | 13.6 |
| 2.4 | 4.87 | 4.90 | 4.62 | -0.07 | 0.28 | -0.02 | 0.00 | 0.00 | 0.00 | 0.00 | 0.00 | 0.00 | 2.191 | 0.000 | 0.00 | 13.9 |
| 2.5 | 4.99 | 5.02 | 4.72 | -0.09 | 0.31 | -0.03 | 0.00 | 0.00 | 0.00 | 0.00 | 0.00 | 0.00 | 2.216 | 0.000 | 0.00 | 14.3 |
| 2.6 | 5.16 | 5.17 | 4.84 | -0.12 | 0.35 | -0.07 | 0.00 | 0.00 | 0.00 | 0.00 | 0.00 | 0.00 | 2.248 | 0.000 | 0.01 | 14.7 |
| 2.7 | 5.39 | 5.39 | 5.04 | -0.18 | 0.41 | -0.14 | 0.03 | 0.03 | 0.03 | 0.01 | -0.01 | -0.02 | 2.297 | 0.007 | 0.18 | 15.4 |
| 2.8 | 5.69 | 5.68 | 5.29 | -0.32 | 0.57 | -0.24 | 0.19 | 0.15 | 0.28 | -0.06 | 0.04 | -0.16 | 2.358 | 0.044 | 1.24 | 16.3 |
| 2.9 | 5.98 | 5.97 | 5.13 | -0.39 | 0.64 | -0.16 | 0.41 | 0.39 | 0.60 | -0.24 | 0.23 | -0.37 | 2.388 | 0.098 | 2.88 | 16.8 |
| 3.0 | 6.37 | 6.25 | 5.09 | -0.44 | 0.69 | -0.04 | 0.98 | 0.96 | 0.49 | -0.64 | 0.42 | -0.53 | 2.436 | 0.167 | 5.06 | 17.6 |
| 3.1 | 6.12 | 5.87 | 5.22 | 0.22 | 0.52 | 0.36 | 1.82 | 1.41 | 0.54 | -0.88 | 0.69 | -0.57 | 2.410 | 0.261 | 8.19 | 17.9 |
| 3.2 | 5.41 | 6.00 | 5.43 | 0.37 | 0.30 | 0.44 | 2.07 | 1.36 | 0.67 | -0.47 | 0.75 | -0.31 | 2.386 | 0.286 | 9.29 | 17.7 |
| 3.3 | 5.39 | 6.15 | 5.51 | 0.42 | 0.16 | 0.51 | 1.88 | 2.27 | 1.04 | -0.66 | 0.77 | -0.52 | 2.410 | 0.360 | 12.03 | 18.4 |
| 3.4 | 5.17 | 5.12 | 5.42 | 1.14 | 0.00 | 1.27 | 2.33 | 2.63 | 1.20 | -0.35 | 0.74 | -0.19 | 2.330 | 0.441 | 15.19 | 18.0 |
| 3.5 | 4.66 | 4.81 | 5.45 | 0.90 | -0.11 | 1.04 | 2.50 | 2.53 | 1.64 | 0.60 | 0.80 | 0.86 | 2.282 | 0.487 | 17.26 | 17.0 |
| 3.6 | 3.94 | 4.00 | 4.87 | 0.19 | -0.45 | 0.19 | 2.14 | 2.28 | 1.92 | 0.73 | 0.71 | 1.01 | 2.125 | 0.497 | 18.14 | 15.5 |
| 3.7 | 4.04 | 4.12 | 4.52 | -0.16 | -0.54 | -0.13 | 1.42 | 1.35 | 1.67 | 0.40 | 0.38 | 0.66 | 2.086 | 0.355 | 13.32 | 13.9 |
| 3.8 | 4.47 | 4.74 | 4.34 | -0.16 | -0.50 | -0.23 | 1.24 | 1.29 | 1.39 | 0.15 | 0.18 | 0.51 | 2.147 | 0.304 | 11.71 | 14.3 |
| 3.9 | 4.77 | 4.94 | 4.52 | -0.13 | -0.35 | -0.35 | 1.41 | 1.55 | 1.01 | 0.07 | -0.02 | 0.37 | 2.199 | 0.301 | 11.91 | 14.8 |
| 4.0 | 4.82 | 5.05 | 4.96 | -0.16 | -0.15 | -0.42 | 1.70 | 1.76 | 0.97 | -0.07 | 0.00 | 0.13 | 2.247 | 0.328 | 13.28 | 15.6 |
| 4.1 | 4.62 | 5.01 | 5.21 | 0.02 | -0.08 | -0.26 | 1.88 | 2.15 | 1.40 | -0.16 | 0.09 | -0.06 | 2.260 | 0.401 | 16.65 | 16.2 |
| 4.2 | 4.45 | 4.61 | 4.91 | 0.03 | -0.13 | -0.15 | 1.67 | 2.31 | 1.63 | -0.03 | 0.18 | -0.03 | 2.199 | 0.425 | 18.11 | 15.6 |
| 4.3 | 4.83 | 4.44 | 4.84 | -0.02 | -0.26 | -0.17 | 1.60 | 2.16 | 1.49 | -0.15 | 0.15 | -0.05 | 2.205 | 0.397 | 17.31 | 15.5 |
| 4.4 | 4.82 | 4.39 | 5.01 | 0.10 | -0.24 | -0.11 | 2.05 | 2.05 | 1.41 | -0.16 | -0.08 | -0.10 | 2.217 | 0.415 | 18.49 | 15.8 |
| 4.5 | 4.62 | 4.50 | 5.28 | 0.09 | 0.00 | -0.10 | 2.09 | 2.10 | 1.62 | -0.20 | -0.02 | -0.08 | 2.233 | 0.433 | 19.75 | 16.1 |
| 4.6 | 4.57 | 4.34 | 5.26 | 0.28 | -0.08 | -0.13 | 2.14 | 2.19 | 1.89 | -0.21 | 0.13 | -0.15 | 2.223 | 0.466 | 21.74 | 16.2 |
| 4.7 | 4.46 | 4.25 | 5.36 | 0.32 | -0.23 | -0.07 | 2.15 | 2.05 | 2.04 | -0.07 | 0.14 | -0.26 | 2.216 | 0.470 | 22.37 | 16.1 |
| 4.8 | 4.50 | 4.35 | 5.48 | 0.33 | -0.41 | 0.09 | 2.13 | 1.96 | 2.61 | 0.05 | -0.14 | -0.32 | 2.242 | 0.498 | 24.24 | 16.6 |
| 4.9 | 4.48 | 4.39 | 4.75 | 0.19 | -0.04 | 0.26 | 2.23 | 1.98 | 3.14 | 0.09 | -0.49 | -0.23 | 2.202 | 0.556 | 27.60 | 16.7 |
| 5.0 | 4.50 | 4.58 | 4.25 | 0.18 | 0.29 | 0.27 | 2.24 | 1.88 | 2.69 | 0.00 | -0.22 | -0.04 | 2.172 | 0.522 | 26.48 | 16.1 |
| 5.1 | 4.56 | 4.87 | 4.32 | 0.26 | 0.22 | 0.15 | 2.44 | 2.08 | 2.50 | -0.01 | -0.06 | -0.01 | 2.206 | 0.530 | 27.41 | 16.5 |
| 5.2 | 4.43 | 5.05 | 4.38 | 0.33 | 0.22 | 0.12 | 2.60 | 2.44 | 2.47 | 0.05 | -0.09 | -0.08 | 2.222 | 0.563 | 29.69 | 17.0 |
| 5.3 | 4.38 | 4.97 | 4.42 | 0.29 | 0.38 | 0.17 | 2.74 | 3.04 | 2.59 | 0.21 | -0.11 | -0.19 | 2.231 | 0.625 | 33.57 | 17.6 |
| 5.4 | 4.13 | 4.42 | 4.30 | 0.14 | 0.58 | 0.37 | 2.98 | 3.40 | 2.73 | 0.13 | 0.10 | -0.21 | 2.184 | 0.695 | 38.04 | 17.8 |
| 5.5 | 3.74 | 4.02 | 4.10 | 0.30 | 0.56 | 0.52 | 2.92 | 3.32 | 2.73 | 0.06 | 0.46 | 0.00 | 2.110 | 0.708 | 39.49 | 17.0 |
| 5.6 | 3.61 | 3.71 | 4.09 | 0.33 | 0.27 | 0.48 | 2.68 | 3.33 | 2.62 | 0.22 | 0.69 | 0.17 | 2.070 | 0.695 | 39.46 | 16.4 |
| 5.7 | 3.64 | 3.32 | 4.14 | 0.27 | -0.03 | 0.42 | 2.53 | 3.11 | 2.70 | 0.30 | 0.64 | 0.32 | 2.040 | 0.681 | 39.34 | 16.0 |
| 5.8 | 3.73 | 3.20 | 4.01 | 0.21 | -0.13 | 0.25 | 2.59 | 2.74 | 2.93 | 0.38 | 0.53 | 0.42 | 2.028 | 0.679 | 39.93 | 15.8 |
| 5.9 | 3.54 | 3.31 | 3.69 | 0.05 | -0.24 | 0.08 | 2.71 | 2.42 | 2.82 | 0.41 | 0.47 | 0.34 | 1.989 | 0.667 | 39.88 | 15.2 |
| 6.0 | 3.27 | 3.56 | 3.70 | -0.02 | -0.25 | 0.09 | 2.47 | 2.34 | 2.60 | 0.27 | 0.32 | 0.22 | 1.976 | 0.625 | 38.03 | 14.6 |
| 6.1 | 3.44 | 3.75 | 3.81 | 0.06 | -0.22 | 0.19 | 2.12 | 2.43 | 2.56 | 0.23 | 0.29 | 0.20 | 2.003 | 0.591 | 36.55 | 14.5 |
| 6.2 | 3.73 | 3.78 | 3.96 | 0.08 | -0.21 | 0.24 | 2.11 | 2.63 | 2.58 | 0.29 | 0.29 | 0.34 | 2.045 | 0.597 | 37.50 | 15.1 |
| 6.3 | 3.94 | 3.70 | 4.10 | 0.04 | -0.26 | 0.13 | 2.24 | 2.77 | 2.91 | 0.32 | 0.31 | 0.47 | 2.077 | 0.636 | 40.63 | 15.9 |
| 6.4 | 4.02 | 3.52 | 3.67 | 0.00 | -0.36 | -0.09 | 2.52 | 2.81 | 3.26 | 0.37 | 0.26 | 0.47 | 2.054 | 0.697 | 45.20 | 16.5 |
| 6.5 | 3.87 | 3.45 | 3.29 | -0.12 | -0.39 | -0.15 | 2.70 | 2.72 | 2.99 | 0.35 | 0.12 | 0.27 | 2.006 | 0.698 | 45.97 | 15.9 |
| 6.6 | 3.81 | 3.51 | 3.35 | -0.12 | -0.31 | -0.04 | 2.76 | 2.67 | 2.70 | 0.23 | 0.05 | 0.21 | 2.003 | 0.676 | 45.20 | 15.5 |
| 6.7 | 3.72 | 3.52 | 3.60 | -0.08 | -0.28 | 0.05 | 2.86 | 2.79 | 2.71 | 0.25 | 0.03 | 0.29 | 2.022 | 0.689 | 46.81 | 15.9 |
| 6.8 | 3.62 | 3.45 | 3.49 | -0.07 | -0.23 | -0.07 | 2.93 | 2.80 | 3.05 | 0.25 | 0.02 | 0.46 | 2.012 | 0.727 | 50.08 | 16.2 |
| 6.9 | 3.46 | 3.50 | 3.14 | -0.06 | -0.22 | -0.27 | 2.96 | 2.83 | 2.86 | 0.36 | 0.04 | 0.32 | 1.975 | 0.730 | 51.02 | 15.9 |
| 7.0 | 3.35 | 3.45 | 3.33 | -0.25 | -0.23 | -0.15 | 2.89 | 3.02 | 2.60 | 0.43 | 0.08 | 0.18 | 1.973 | 0.718 | 50.98 | 15.8 |
| 7.1 | 3.36 | 3.23 | 3.53 | -0.39 | -0.33 | -0.09 | 2.77 | 3.08 | 2.76 | 0.28 | 0.08 | 0.34 | 1.976 | 0.726 | 52.27 | 16.0 |
| 7.2 | 3.55 | 3.12 | 3.52 | -0.39 | -0.38 | -0.33 | 2.79 | 3.03 | 2.99 | 0.17 | -0.08 | 0.39 | 1.986 | 0.739 | 53.94 | 16.3 |
| 7.3 | 3.60 | 3.00 | 3.27 | -0.43 | -0.30 | -0.42 | 3.15 | 2.99 | 3.19 | 0.10 | -0.19 | 0.18 | 1.976 | 0.786 | 58.16 | 16.8 |
| 7.4 | 3.25 | 2.99 | 3.02 | -0.41 | -0.17 | -0.35 | 3.41 | 2.91 | 3.07 | -0.08 | -0.25 | 0.10 | 1.934 | 0.809 | 60.70 | 16.6 |
| 7.5 | 2.82 | 2.87 | 2.94 | -0.24 | -0.05 | -0.35 | 3.28 | 2.93 | 2.92 | -0.17 | -0.18 | 0.04 | 1.880 | 0.810 | 61.55 | 16.0 |
| 7.6 | 2.71 | 2.83 | 2.99 | -0.11 | -0.06 | -0.33 | 2.96 | 2.74 | 2.83 | -0.08 | -0.12 | -0.01 | 1.852 | 0.767 | 59.07 | 15.1 |
| 7.7 | 2.82 | 2.94 | 3.01 | -0.18 | -0.06 | -0.31 | 2.77 | 2.72 | 2.85 | 0.00 | -0.14 | -0.10 | 1.865 | 0.745 | 58.16 | 14.9 |
| 7.8 | 2.94 | 2.91 | 2.95 | -0.23 | 0.02 | -0.20 | 2.80 | 2.75 | 2.83 | -0.09 | -0.16 | -0.17 | 1.869 | 0.747 | 59.09 | 14.9 |
| 7.9 | 2.84 | 2.90 | 2.95 | -0.15 | 0.09 | -0.07 | 2.84 | 2.70 | 2.79 | -0.18 | -0.04 | -0.10 | 1.859 | 0.746 | 59.76 | 14.8 |
| 8.0 | 2.82 | 2.95 | 2.92 | -0.02 | 0.00 | -0.11 | 2.68 | 2.68 | 2.72 | -0.18 | 0.03 | -0.01 | 1.851 | 0.727 | 58.97 | 14.5 |
| 8.1 | 3.00 | 2.97 | 3.08 | 0.07 | -0.03 | -0.15 | 2.58 | 2.65 | 2.59 | -0.06 | 0.00 | -0.07 | 1.871 | 0.697 | 57.19 | 14.3 |
| 8.2 | 3.19 | 3.12 | 3.33 | 0.00 | -0.04 | -0.05 | 2.75 | 2.64 | 2.77 | 0.06 | 0.02 | -0.09 | 1.927 | 0.706 | 58.69 | 15.0 |
| 8.3 | 3.13 | 3.22 | 3.23 | -0.08 | -0.10 | -0.01 | 2.96 | 2.85 | 3.08 | 0.05 | -0.02 | 0.04 | 1.943 | 0.763 | 64.17 | 15.9 |
| 8.4 | 2.96 | 3.11 | 3.03 | -0.14 | -0.05 | -0.17 | 3.05 | 3.01 | 3.13 | 0.02 | -0.10 | 0.12 | 1.916 | 0.799 | 68.00 | 16.2 |
| 8.5 | 2.86 | 3.03 | 2.95 | -0.11 | 0.02 | -0.24 | 2.92 | 3.08 | 3.09 | -0.04 | -0.06 | -0.05 | 1.893 | 0.800 | 68.93 | 16.0 |
| 8.6 | 2.95 | 2.86 | 2.87 | -0.10 | 0.02 | -0.15 | 2.87 | 3.09 | 3.08 | -0.02 | -0.04 | -0.08 | 1.880 | 0.802 | 69.88 | 15.9 |
| 8.7 | 3.07 | 2.88 | 2.87 | -0.10 | 0.04 | -0.16 | 2.93 | 2.97 | 2.95 | -0.03 | 0.00 | -0.07 | 1.884 | 0.783 | 69.02 | 15.6 |
| 8.8 | 3.08 | 2.92 | 3.00 | -0.13 | 0.00 | -0.20 | 3.13 | 3.04 | 3.00 | -0.01 | 0.04 | -0.14 | 1.908 | 0.801 | 71.45 | 16.1 |
| 8.9 | 2.95 | 2.85 | 3.01 | -0.17 | -0.03 | -0.13 | 3.21 | 3.02 | 3.03 | -0.10 | 0.00 | -0.24 | 1.897 | 0.814 | 73.40 | 16.2 |
| 9.0 | 2.96 | 3.05 | 3.18 | -0.10 | 0.01 | 0.01 | 3.21 | 2.95 | 3.15 | -0.16 | -0.02 | -0.27 | 1.927 | 0.805 | 73.45 | 16.4 |
| 9.1 | 2.89 | 3.21 | 3.12 | -0.04 | 0.02 | 0.15 | 3.36 | 3.26 | 3.46 | -0.14 | 0.00 | -0.17 | 1.953 | 0.860 | 79.34 | 17.4 |
| 9.2 | 2.84 | 3.04 | 2.93 | -0.02 | 0.06 | 0.15 | 3.31 | 3.52 | 3.53 | -0.14 | 0.01 | 0.01 | 1.933 | 0.893 | 83.30 | 17.8 |
| 9.3 | 2.93 | 2.91 | 2.94 | 0.01 | 0.07 | 0.01 | 3.45 | 3.57 | 3.61 | -0.12 | 0.10 | 0.07 | 1.939 | 0.913 | 86.06 | 18.1 |
| 9.4 | 2.83 | 2.92 | 2.79 | 0.03 | -0.04 | -0.05 | 3.65 | 3.72 | 3.83 | -0.12 | 0.13 | -0.04 | 1.942 | 0.961 | 91.59 | 18.9 |
| 9.5 | 2.67 | 2.65 | 2.59 | 0.05 | -0.08 | 0.04 | 3.77 | 3.99 | 3.84 | -0.10 | 0.05 | -0.05 | 1.912 | 1.012 | 97.41 | 19.5 |
| 9.6 | 2.54 | 2.34 | 2.53 | 0.12 | -0.04 | 0.03 | 3.77 | 3.87 | 3.90 | -0.12 | -0.01 | 0.04 | 1.876 | 1.025 | 99.70 | 19.5 |
| 9.7 | 2.52 | 2.42 | 2.35 | 0.17 | 0.05 | -0.07 | 3.95 | 3.78 | 4.03 | 0.05 | 0.03 | 0.01 | 1.877 | 1.045 | 102.70 | 19.9 |
| 9.8 | 2.18 | 2.35 | 2.12 | -0.03 | -0.01 | -0.02 | 4.11 | 4.07 | 4.06 | 0.11 | 0.13 | -0.05 | 1.853 | 1.102 | 109.45 | 20.8 |
| 9.9 | 1.93 | 1.96 | 1.93 | -0.06 | -0.06 | -0.01 | 3.95 | 4.11 | 3.99 | -0.05 | 0.07 | -0.02 | 1.789 | 1.123 | 112.69 | 20.8 |
| 10.0 | 1.91 | 1.87 | 1.86 | 0.00 | -0.01 | -0.01 | 3.89 | 3.94 | 3.94 | -0.08 | 0.07 | -0.03 | 1.765 | 1.112 | 112.68 | 20.5 |
| 10.1 | 1.85 | 1.83 | 1.72 | 0.10 | -0.04 | -0.02 | 3.97 | 4.05 | 4.02 | -0.11 | 0.15 | -0.03 | 1.761 | 1.140 | 116.75 | 21.1 |
| 10.2 | 1.58 | 1.58 | 1.47 | 0.20 | -0.13 | 0.00 | 4.12 | 4.16 | 3.99 | 0.03 | 0.10 | -0.08 | 1.720 | 1.190 | 122.98 | 22.0 |
| 10.3 | 1.22 | 1.24 | 1.29 | 0.08 | -0.11 | 0.08 | 3.93 | 4.12 | 3.82 | 0.20 | 0.04 | -0.04 | 1.643 | 1.204 | 125.66 | 22.1 |
| 10.4 | 1.19 | 0.98 | 1.25 | -0.08 | -0.07 | 0.03 | 3.67 | 3.89 | 3.67 | 0.14 | 0.04 | 0.03 | 1.590 | 1.178 | 124.19 | 21.5 |
| 10.5 | 1.20 | 0.91 | 1.26 | -0.12 | -0.07 | 0.00 | 3.61 | 3.65 | 3.65 | 0.03 | 0.09 | 0.00 | 1.570 | 1.158 | 123.24 | 21.0 |
| 10.6 | 1.16 | 0.85 | 1.13 | -0.05 | -0.15 | 0.01 | 3.59 | 3.55 | 3.71 | -0.06 | 0.10 | 0.00 | 1.551 | 1.166 | 125.24 | 21.2 |
| 10.7 | 1.04 | 0.78 | 0.94 | 0.04 | -0.19 | 0.03 | 3.59 | 3.34 | 3.59 | -0.01 | 0.01 | -0.01 | 1.508 | 1.163 | 126.09 | 21.1 |
| 10.8 | 0.92 | 0.89 | 0.86 | -0.02 | -0.13 | 0.01 | 3.52 | 3.23 | 3.47 | 0.07 | -0.04 | 0.05 | 1.484 | 1.147 | 125.60 | 20.7 |
| 10.9 | 0.79 | 0.81 | 0.79 | -0.07 | -0.09 | -0.05 | 3.41 | 3.26 | 3.35 | 0.01 | -0.03 | 0.00 | 1.454 | 1.148 | 126.80 | 20.8 |
| 11.0 | 0.78 | 0.75 | 0.74 | -0.04 | -0.07 | -0.01 | 3.29 | 3.07 | 3.24 | -0.05 | -0.01 | -0.06 | 1.423 | 1.126 | 125.56 | 20.3 |
| 11.1 | 0.69 | 0.81 | 0.74 | 0.04 | -0.08 | 0.08 | 3.27 | 3.01 | 3.11 | -0.01 | 0.03 | -0.06 | 1.408 | 1.111 | 125.04 | 19.9 |
| 11.2 | 0.59 | 0.82 | 0.76 | 0.00 | -0.12 | 0.12 | 3.16 | 2.99 | 3.11 | 0.03 | 0.03 | 0.05 | 1.395 | 1.107 | 125.62 | 19.9 |
| 11.3 | 0.51 | 0.77 | 0.64 | -0.01 | -0.15 | 0.03 | 3.03 | 3.00 | 3.07 | 0.03 | 0.00 | 0.13 | 1.367 | 1.109 | 127.01 | 20.0 |
| 11.4 | 0.46 | 0.67 | 0.60 | -0.05 | -0.15 | -0.04 | 2.88 | 2.91 | 2.94 | 0.03 | -0.05 | 0.07 | 1.331 | 1.094 | 126.37 | 19.7 |
| 11.5 | 0.48 | 0.70 | 0.55 | -0.05 | -0.12 | -0.03 | 2.71 | 2.79 | 2.87 | -0.01 | -0.08 | 0.05 | 1.309 | 1.066 | 124.22 | 19.1 |
| 11.6 | 0.55 | 0.71 | 0.49 | -0.02 | -0.08 | -0.04 | 2.64 | 2.78 | 2.76 | -0.01 | -0.10 | 0.05 | 1.298 | 1.049 | 123.39 | 18.7 |
| 11.7 | 0.53 | 0.68 | 0.48 | -0.03 | -0.04 | -0.06 | 2.60 | 2.75 | 2.58 | 0.01 | -0.08 | 0.02 | 1.278 | 1.033 | 122.52 | 18.3 |
| 11.8 | 0.49 | 0.63 | 0.57 | -0.06 | -0.04 | -0.04 | 2.48 | 2.74 | 2.46 | -0.01 | -0.05 | 0.02 | 1.262 | 1.014 | 121.24 | 17.9 |
| 11.9 | 0.55 | 0.52 | 0.63 | -0.04 | -0.05 | -0.04 | 2.29 | 2.63 | 2.40 | -0.05 | -0.07 | 0.00 | 1.239 | 0.985 | 118.78 | 17.2 |
| 12.0 | 0.71 | 0.55 | 0.71 | 0.02 | -0.02 | -0.01 | 2.23 | 2.46 | 2.31 | -0.05 | -0.05 | -0.01 | 1.241 | 0.940 | 114.27 | 15.9 |
| 12.1 | 0.81 | 0.65 | 0.84 | 0.04 | -0.04 | 0.03 | 2.22 | 2.39 | 2.32 | -0.01 | -0.03 | 0.01 | 1.265 | 0.912 | 111.88 | 15.2 |
| 12.2 | 0.95 | 0.68 | 0.88 | 0.02 | -0.04 | 0.00 | 2.27 | 2.40 | 2.40 | 0.02 | -0.05 | 0.10 | 1.292 | 0.911 | 112.67 | 15.1 |
| 12.3 | 0.95 | 0.71 | 0.86 | 0.00 | -0.02 | -0.10 | 2.41 | 2.35 | 2.41 | 0.02 | -0.06 | 0.05 | 1.297 | 0.920 | 114.71 | 15.3 |
| 12.4 | 0.88 | 0.78 | 0.91 | 0.02 | 0.00 | -0.07 | 2.42 | 2.36 | 2.43 | 0.02 | -0.03 | -0.01 | 1.306 | 0.920 | 115.67 | 15.3 |
| 12.5 | 0.90 | 0.75 | 0.88 | -0.01 | -0.03 | -0.04 | 2.45 | 2.43 | 2.53 | 0.06 | -0.03 | 0.00 | 1.314 | 0.940 | 119.12 | 15.8 |
| 13.0 | 0.57 | 0.58 | 0.64 | 0.02 | -0.05 | -0.04 | 2.42 | 2.27 | 2.38 | 0.01 | 0.01 | 0.03 | 1.231 | 0.957 | 126.16 | 16.5 |
| 13.5 | 0.54 | 0.57 | 0.46 | -0.04 | -0.04 | -0.05 | 2.04 | 2.06 | 2.08 | 0.04 | -0.03 | 0.00 | 1.150 | 0.895 | 122.50 | 15.2 |
| 14.0 | 0.64 | 0.49 | 0.60 | 0.00 | -0.05 | -0.05 | 1.98 | 2.02 | 2.03 | -0.02 | -0.06 | -0.02 | 1.154 | 0.870 | 123.50 | 14.5 |
| 14.5 | 0.62 | 0.65 | 0.60 | -0.04 | -0.01 | -0.05 | 1.95 | 1.85 | 1.97 | 0.01 | -0.04 | -0.04 | 1.150 | 0.837 | 122.98 | 13.6 |
| 15.0 | 0.55 | 0.60 | 0.45 | -0.04 | 0.00 | 0.00 | 1.76 | 1.84 | 1.80 | 0.01 | -0.02 | -0.07 | 1.098 | 0.820 | 124.71 | 13.5 |
| 15.5 | 0.64 | 0.64 | 0.58 | -0.01 | 0.01 | 0.01 | 1.63 | 1.72 | 1.61 | -0.04 | -0.02 | -0.03 | 1.092 | 0.756 | 118.84 | 11.7 |
| 16.0 | 0.75 | 0.66 | 0.71 | 0.01 | 0.01 | -0.03 | 1.71 | 1.61 | 1.64 | -0.03 | 0.01 | -0.03 | 1.119 | 0.738 | 119.67 | 11.1 |
| 16.5 | 0.79 | 0.77 | 0.76 | 0.06 | -0.08 | 0.03 | 1.80 | 1.77 | 1.78 | 0.00 | 0.02 | 0.02 | 1.166 | 0.764 | 127.75 | 11.6 |
| 17.0 | 0.59 | 0.58 | 0.55 | -0.02 | 0.00 | -0.05 | 1.84 | 1.82 | 1.75 | 0.05 | -0.03 | 0.01 | 1.110 | 0.812 | 139.96 | 13.1 |
| 17.5 | 0.49 | 0.38 | 0.42 | -0.06 | -0.03 | -0.02 | 1.69 | 1.70 | 1.66 | -0.01 | -0.06 | -0.06 | 1.041 | 0.809 | 143.45 | 13.6 |
| 18.0 | 0.49 | 0.46 | 0.49 | -0.01 | 0.01 | -0.02 | 1.64 | 1.59 | 1.60 | -0.03 | -0.04 | -0.04 | 1.039 | 0.774 | 141.16 | 12.6 |
| 18.5 | 0.43 | 0.39 | 0.40 | 0.01 | 0.02 | 0.03 | 1.57 | 1.48 | 1.51 | -0.02 | -0.06 | 0.00 | 0.995 | 0.764 | 143.25 | 12.8 |
| 19.0 | 0.38 | 0.41 | 0.42 | 0.04 | 0.04 | 0.03 | 1.59 | 1.49 | 1.58 | 0.00 | -0.01 | -0.01 | 1.003 | 0.775 | 149.31 | 13.0 |
| 19.5 | 0.26 | 0.35 | 0.34 | 0.01 | 0.03 | 0.00 | 1.45 | 1.53 | 1.47 | -0.01 | 0.01 | 0.00 | 0.958 | 0.774 | 153.02 | 13.6 |
| 20.0 | 0.21 | 0.18 | 0.25 | 0.01 | -0.02 | 0.02 | 1.36 | 1.39 | 1.41 | -0.01 | 0.00 | -0.03 | 0.899 | 0.772 | 156.50 | 14.4 |
| 20.5 | 0.21 | 0.15 | 0.15 | 0.03 | -0.03 | 0.01 | 1.38 | 1.40 | 1.35 | -0.01 | 0.01 | 0.01 | 0.884 | 0.779 | 161.95 | 15.0 |
| 21.0 | 0.16 | 0.12 | 0.19 | 0.00 | 0.00 | 0.01 | 1.25 | 1.28 | 1.28 | 0.02 | -0.02 | -0.03 | 0.847 | 0.748 | 159.31 | 14.7 |
| 21.5 | 0.14 | 0.15 | 0.17 | -0.01 | 0.03 | -0.01 | 1.17 | 1.15 | 1.21 | 0.01 | -0.03 | 0.01 | 0.817 | 0.719 | 156.65 | 14.4 |
| 22.0 | 0.10 | 0.18 | 0.17 | 0.00 | 0.03 | 0.00 | 1.10 | 1.07 | 1.13 | 0.01 | -0.01 | -0.02 | 0.793 | 0.692 | 154.27 | 14.1 |
| 22.5 | 0.16 | 0.17 | 0.19 | -0.01 | 0.02 | 0.01 | 0.99 | 1.03 | 1.02 | -0.02 | 0.00 | 0.00 | 0.777 | 0.654 | 149.04 | 13.3 |
| 23.0 | 0.31 | 0.30 | 0.29 | -0.01 | 0.01 | 0.00 | 0.96 | 0.97 | 0.97 | -0.01 | 0.01 | -0.02 | 0.809 | 0.597 | 139.23 | 10.8 |
| 23.5 | 0.30 | 0.32 | 0.33 | 0.00 | -0.01 | 0.02 | 1.21 | 1.20 | 1.24 | 0.02 | -0.01 | 0.03 | 0.887 | 0.686 | 163.39 | 12.0 |
| 24.0 | 0.08 | 0.14 | 0.14 | 0.00 | 0.00 | -0.05 | 1.16 | 1.15 | 1.16 | -0.04 | 0.01 | -0.05 | 0.801 | 0.723 | 175.85 | 15.0 |
| 24.5 | 0.06 | 0.01 | -0.15 | 0.03 | 0.05 | 0.06 | 1.02 | 1.15 | 1.21 | -0.01 | 0.02 | -0.03 | 0.741 | 0.759 | 188.56 | 17.8 |
| 25.0 | -0.10 | -0.19 | -0.27 | 0.01 | -0.03 | -0.01 | 0.99 | 0.99 | 0.93 | 0.02 | 0.02 | 0.00 | 0.632 | 0.768 | 194.55 | 22.4 |

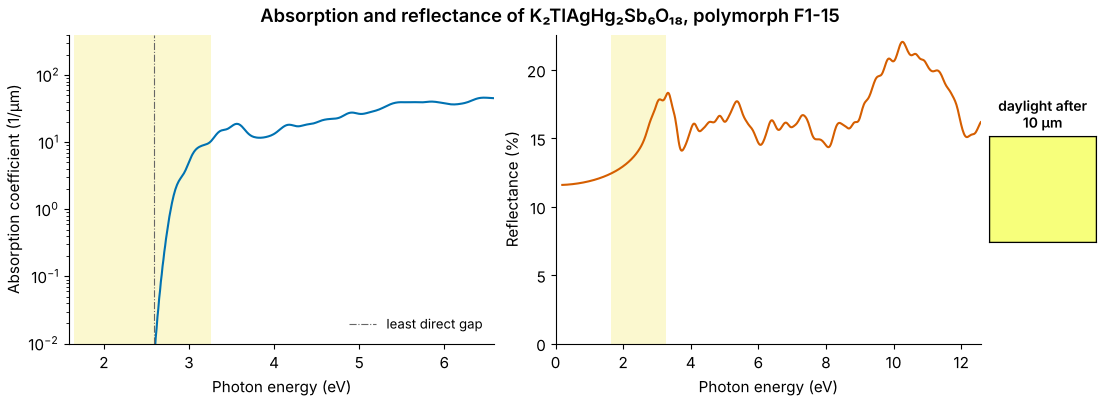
The absorption coefficient of the mean permittivity (left), and the reflectance face on as a mean over polarisations, smoothed by 0.05 eV (middle), moved up by 0.62 eV to HSE06's gap. Yellow marks the visible range. The square is the colour of daylight after 10 µm of the crystal, with no loss to reflection.

Daylight that has passed 10 µm of the crystal has the CIELAB coordinates L* 99, a* -24, b* 64, which is yellow-green. With no shift it has L* 43, a* 82, b* 74, which is red. Daylight and the eye are the CIE's standards, D65 and the observer of 1931.

These are the most prominent peaks of the mean ε₂ between bands below 13 eV, after smoothing by 0.1 eV. The shares are those of the transitions within 0.25 eV of each, by the shells on which they start and end.

| Energy (eV) | ε₂ | Largest shares |
| --- | --- | --- |
| 3.50 | 2.08 | O p → O p 14%, O p → Hg s 13% and O p → Sb s 9% |
| 5.46 | 2.95 | O p → O p 23%, O p → Sb s 13% and O p → Hg s 13% |
| 7.38 | 3.08 | O p → O p 23% and O p → Sb s 15% |
| 10.16 | 4.02 | O p → O p 16% and O p → Sb p 15% |

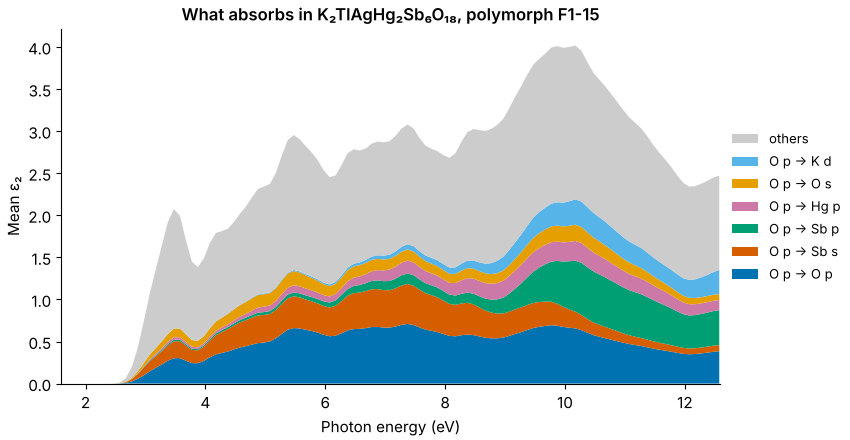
The mean ε₂, moved up by 0.62 eV to HSE06's gap, smoothed by 0.1 eV and split by the shells on which its transitions start and end. The shares are those at the coarser mesh's points, by the states' weights in the atoms' spheres.

#### Energy loss and films

A fast electron loses energy in proportion to −Im(1/ε), which peaks at a plasmon, where ε₁ passes through zero. A peak at which ε₁ stays far from zero comes from transitions between bands, and the main plasmon can lie above the range shown. Local fields, which are left out, move such peaks, and transitions above 30 eV count here only by their static part. The curve is highest near the end of its range, and isn't reliable there, since local fields can damp such a rise strongly and the calculated bands are running out.

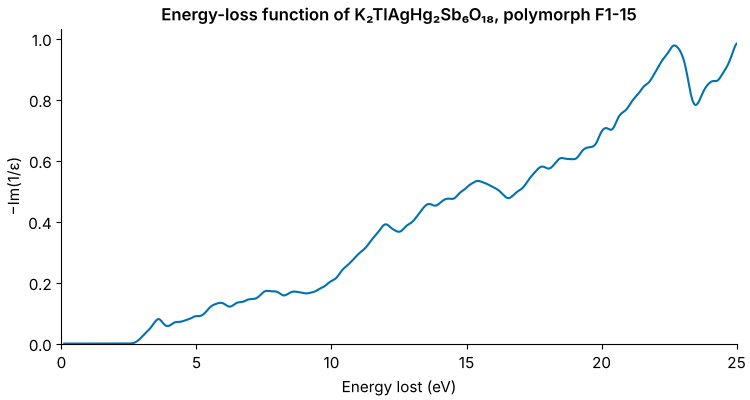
The loss function of the mean permittivity, as fast electrons would see it at small angles, moved up by 0.62 eV to HSE06's gap, smoothed by 0.1 eV.

| Peak (eV) | −Im(1/ε) | ε₁ there | ε₂ there |
| --- | --- | --- | --- |
| 22.70 | 0.98 | 0.22 | 0.97 |

A free-standing film of thickness d passes the share |(1 − r²) e^(iδ) / (1 − r² e^(2iδ))|² of the light, with r = (√ε − 1)/(√ε + 1) and δ = 2π √ε d/λ. The table gives it in %, for the mean permittivity.

| Wavelength (nm) | 50 nm | 200 nm | 1000 nm |
| --- | --- | --- | --- |
| 193 | 8.1 | 0.0 | 0.0 |
| 248 | 21.6 | 0.4 | 0.0 |
| 355 | 29.5 | 2.4 | 0.0 |
| 405 | 40.1 | 14.9 | 0.0 |
| 486 | 56.1 | 83.9 | 81.2 |
| 589 | 63.4 | 59.4 | 72.6 |
| 656 | 67.4 | 70.6 | 60.7 |
| 1064 | 83.2 | 79.2 | 91.1 |
| 1550 | 91.1 | 62.5 | 66.7 |
| 2500 | 96.3 | 69.7 | 66.5 |

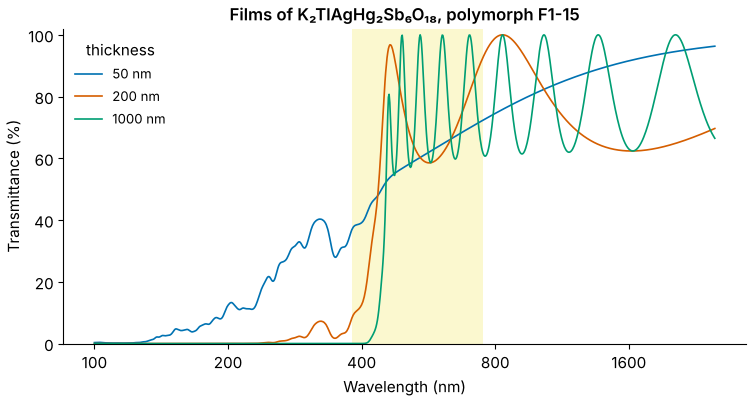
The transmittance of free-standing films of fine grains, with their interference fringes, moved up by 0.62 eV to HSE06's gap. Yellow marks the visible range.

#### Refractive index

Under the gap the principal indices are the roots of the tensor's eigenvalues, and the birefringence is the greatest less the least. The lattice's part, which lowers the index in the infrared, is left out.

| Wavelength (nm) | Least | Middle | Greatest | Mean | Birefringence |
| --- | --- | --- | --- | --- | --- |
| 589 | 2.071 | 2.158 | 2.187 | 2.138 | 0.116 |
| 656 | 2.051 | 2.131 | 2.154 | 2.112 | 0.103 |
| 1064 | 2.009 | 2.074 | 2.092 | 2.058 | 0.083 |
| 1550 | 1.997 | 2.058 | 2.076 | 2.044 | 0.078 |
| 2500 | 1.991 | 2.050 | 2.067 | 2.036 | 0.076 |
| 5000 | 1.988 | 2.047 | 2.063 | 2.033 | 0.075 |

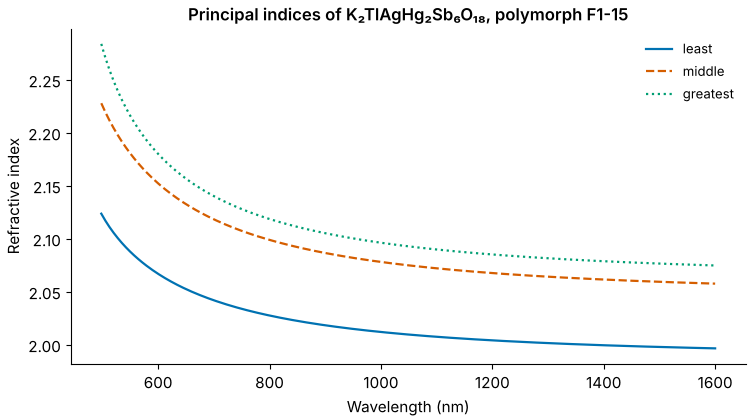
The three principal refractive indices where the crystal doesn't absorb by direct transitions, moved up by 0.62 eV to HSE06's gap. The lattice's part is left out.

Up to 1.94 eV the mean permittivity fits Sellmeier's form n² = 2.8788 + 1.2500 λ²/(λ² − 0.09069), with λ in µm, and misses by 2.0e-04 as a root mean square. From it come the group index, n − λ dn/dλ, and the dispersion of the group velocity, λ³/(2πc²) d²n/dλ². The lattice's part, which turns the dispersion negative in the infrared, is left out.

| Wavelength (nm) | Index | Group index | Dispersion (fs²/mm) |
| --- | --- | --- | --- |
| 656 | 2.112 | 2.313 | 924 |
| 1064 | 2.059 | 2.116 | 360 |
| 1550 | 2.044 | 2.069 | 215 |
| 2500 | 2.036 | 2.046 | 124 |

#### Excitons

The gap is indirect, so this is the exciton between the two band edges, and not the one that light makes directly. The band structure's run gave the edges' curvatures along x, y and z, as inverse masses in units of the free electron's: 0.682, 0.299, 0.079 for holes and 2.026, 1.785, 1.470 for electrons. Their means are 0.353 and 1.760, so the reduced mass is μ = 1/(0.353 + 1.760) = 0.473. With the electronic permittivity ε = 4.13, the hydrogen model binds an exciton by 13.606 eV × μ/ε² = 378 meV, at a radius of 0.529 Å × ε/μ = 4.6 Å. That radius is under 8 Å, the least at which the model is trusted here, so the number only says that the exciton is tightly bound.

#### As a solar absorber

A film of thickness d with a mirror behind it absorbs the share 1 − exp(−2αd) of each energy in the standard spectrum AM1.5G (ASTM G173, 1000 W/m²), which gives its short-circuit current J. Its dark current is taken as the emission of a perfect absorber with its gap of 2.3776 eV, without spin–orbit coupling, at 300 K: J₀ = 2πq (kT)³ (x² + 2x + 2) exp(−x)/(h³c²) = 2.70e-34 mA/cm², with q the electron's charge and x the gap over kT. So a weak edge lowers the current, and isn't allowed to raise the open-circuit voltage, V = kT ln(J/J₀ + 1)/q. The efficiency is the greatest power on the diode's curve, J × V × the fill factor, over the sunlight's. All the sunlight above the gap would give 7.8 mA/cm² and 14.9%, which is Shockley and Queisser's limit. Defects, reflection and transport are left out.

| Thickness (nm) | J (mA/cm²) | Share of the light above the gap (%) | V (V) | Fill factor | Efficiency (%) |
| --- | --- | --- | --- | --- | --- |
| 50 | 1.56 | 20 | 2.010 | 0.932 | 2.9 |
| 100 | 2.23 | 29 | 2.019 | 0.932 | 4.2 |
| 200 | 2.82 | 36 | 2.025 | 0.932 | 5.3 |
| 500 | 3.42 | 44 | 2.030 | 0.932 | 6.5 |
| 1000 | 3.76 | 48 | 2.032 | 0.932 | 7.1 |
| 2000 | 4.06 | 52 | 2.034 | 0.933 | 7.7 |
| 5000 | 4.39 | 56 | 2.036 | 0.933 | 8.3 |

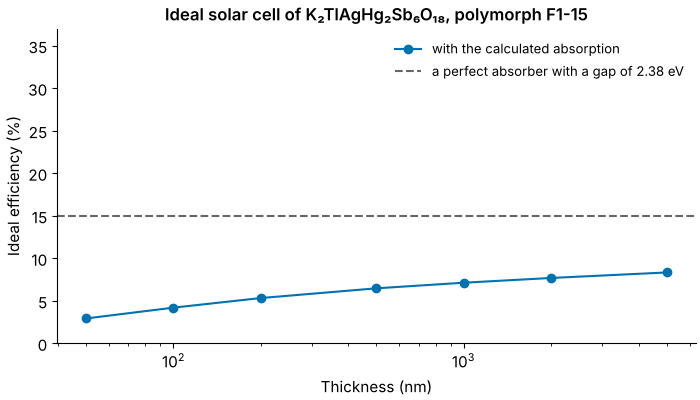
An ideal solar cell's efficiency against the film's thickness, with two passes of the light and a perfect absorber's dark current.

#### Error bars

Each value was found again from the coarser mesh's spectrum, and with the gap raised by its own error bar. Its error bar is the root of the sum of the two changes' squares. That covers the sampling of the Brillouin zone alone. The last column has each value with r²SCAN+rVV10's own gap, and so shows how much it hangs on the functional. Neither covers excitons, local fields or the lattice's motion.

|  | Finer mesh | Coarser mesh | Gap raised by its error bar | ± | With no shift |
| --- | --- | --- | --- | --- | --- |
| Mean electronic permittivity after the shift | 4.129 | 4.119 | 4.114 | 0.017 | 4.426 |
| Least principal permittivity | 3.949 | 3.910 | 3.937 | 0.041 | 4.207 |
| Greatest principal permittivity | 4.253 | 4.262 | 4.237 | 0.018 | 4.575 |
| Mean index at 589 nm | 2.1383 | 2.1366 | 2.1319 | 0.0067 | – |
| Birefringence at 589 nm without local fields | 0.1159 | 0.1415 | 0.1134 | 0.0258 | – |
| Energy at which absorption first reaches 1 per µm (eV) | 2.785 | 2.792 | 2.818 | 0.034 | 2.180 |
| Absorption 0.5 eV above the least direct gap (1/µm) | 7.97 | 3.48 | 8.07 | 4.49 | 6.30 |
| Absorption 1 eV above the least direct gap (1/µm) | 18.42 | 15.23 | 18.63 | 3.19 | 15.06 |
| Ideal solar efficiency of a 500 nm film (%) | 6.47 | 6.22 | 6.06 | 0.49 | 15.00 |
| Ideal solar efficiency of a 2 µm film (%) | 7.69 | 6.95 | 7.20 | 0.89 | 17.03 |
| Solar limit of a perfect absorber with the same gap (%) | 14.92 | 14.92 | 14.30 | 0.62 | 28.06 |
| Reflectance at 589 nm (%) | 13.16 | 13.13 | 13.06 | 0.10 | 16.14 |

The error bar of HSE06's gaps is the 0.0336 eV between its two meshes, and covers the mesh alone.

#### Limits

The least gap is 0.21 eV under the least direct one, and absorption between the two, which needs a phonon, is left out.

The shift rests on HSE06. Another hybrid can give another gap, which the error bars don't cover.

The exciton's radius is too small for the hydrogen model, so its binding is only a rough size.

Local fields differ between the axes, so they can change the birefringence by far more than its error bar here. A self-consistent response to a field includes them, and this spectrum doesn't.

Gaussians at a few k-points give the absorption just above the edge as separate bumps, and what they spill under the least direct gap is cut from ε₂ but kept in ε₁. So the onset and any thin film's efficiency are rough.



Further known sources of error: the limited number of empty bands.

## Carrier masses of K2TlAgHg2Sb6O18 (F1-15)

The bands are VASP's, in r²SCAN, with a Hubbard U where the polymorph has one.

The values are those of state F1-15, which stands for the polymorph.

### The bands

The cell, in Å, is the one relaxed in r²SCAN+rVV10, with 60 atoms. Tensors below are in its Cartesian frame, directions in square brackets are the nearest short multiples of its vectors, within 8°, and k-points are fractions of its reciprocal vectors.

```
    7.3560    -0.0007     0.0031
   -0.0019    10.4214    -0.0018
   -3.5878    -5.2066    11.0378
```

The density was found in r²SCAN without spin–orbit coupling, in VASP, with plane waves to 500 eV on a 4×3×3 mesh. rVV10, which serves the forces, is left out.

VASP printed these iterations, with the energy, its change and the residuals:

```
       N       E                     dE             d eps       ncg     rms          rms(c)
DAV:   1    -0.985155442295E+03   -0.98516E+03   -0.12249E+01 23160   0.281E+01    0.409E+00
DAV:   2    -0.985192791660E+03   -0.37349E-01   -0.18957E+00 24888   0.132E+01    0.242E+00
DAV:   3    -0.985189880083E+03    0.29116E-02   -0.36519E-01 26032   0.555E+00    0.161E+00
DAV:   4    -0.985197367235E+03   -0.74872E-02   -0.11440E-01 26128   0.306E+00    0.652E-01
DAV:   5    -0.985200919841E+03   -0.35526E-02   -0.46930E-02 24792   0.194E+00    0.551E-01
DAV:   6    -0.985201561844E+03   -0.64200E-03   -0.94010E-03 23952   0.758E-01    0.254E-01
DAV:   7    -0.985201452903E+03    0.10894E-03   -0.37000E-03 21664   0.662E-01    0.768E-02
DAV:   8    -0.985201504631E+03   -0.51728E-04   -0.11577E-03 15256   0.263E-01    0.511E-02
DAV:   9    -0.985201515496E+03   -0.10864E-04   -0.30105E-04 10264   0.231E-01    0.321E-02
DAV:  10    -0.985201513521E+03    0.19745E-05   -0.15244E-04 10088   0.188E-01    0.135E-02
DAV:  11    -0.985201519342E+03   -0.58208E-05   -0.75768E-05  9560   0.164E-01
   1 F= -.98520152E+03 E0= -.98520152E+03  d E =-.667153-122
```

Transport needs the bands' slopes within a few kT of each edge, which a uniform mesh smooths over where a valley is narrow. So the levels were found on a 6×6×4 mesh, and its spacing was then halved at some of the places where a band bends sharply near an edge, the sharpest first. That gave 83 distinct k-points, 76 of them on the uniform mesh. 14 valence and 4 conduction bands come within 1.2 eV of the edges, and BoltzTraP2 fitted each by a Fourier series that reaches 104 Å in real space. The density, the levels and the fit took 19587 s on 16 CPUs (AMD EPYC).

These are the levels in eV that VASP returned at those k-points, beginning with the nearest to either edge. V1 is the highest valence level and C1 the lowest conduction level.

| k | V3 | V2 | V1 | C1 | C2 | C3 |
| --- | --- | --- | --- | --- | --- | --- |
| (0.5, 0.5, 0) | 3.7710 | 3.8963 | 4.2075 | 6.6074 | 6.8377 | 7.2957 |
| (0, 0, 0) | 3.6674 | 3.8481 | 3.9856 | 5.9578 | 6.8320 | 6.9765 |
| (0.5, 0.5, 0.25) | 3.7576 | 3.8826 | 4.1954 | 6.6532 | 6.7637 | 7.3142 |
| (0.5, 0.333, 0.25) | 3.7718 | 3.8926 | 4.1894 | 6.6610 | 6.8405 | 7.2861 |
| (0, 0.083, 0) | 3.6682 | 3.8405 | 3.9881 | 5.9767 | 6.8232 | 6.9775 |
| (0.5, 0.333, 0) | 3.7632 | 3.8991 | 4.1828 | 6.6336 | 6.8542 | 7.2835 |
| (0.5, 0.5, 0.5) | 3.7486 | 3.8747 | 4.1802 | 6.6940 | 6.7073 | 7.3241 |
| (0, 0, 0.125) | 3.6743 | 3.8331 | 3.9935 | 5.9868 | 6.8199 | 6.9648 |
| (0, 0.083, −0.125) | 3.6687 | 3.8395 | 3.9838 | 5.9911 | 6.8228 | 6.9593 |
| (0.5, 0.333, 0.5) | 3.7623 | 3.8795 | 4.1698 | 6.7087 | 6.7602 | 7.3067 |
| (0.083, 0, 0) | 3.6630 | 3.8542 | 3.9943 | 5.9974 | 6.8369 | 6.9802 |
| (0.5, 0.333, −0.25) | 3.7537 | 3.8802 | 4.1647 | 6.6819 | 6.7686 | 7.3075 |
| (0.333, 0.5, 0) | 3.7410 | 3.8610 | 4.1558 | 6.5564 | 6.8297 | 7.2139 |
| (0.5, 0.167, 0.25) | 3.7734 | 3.9044 | 4.1503 | 6.7038 | 6.9402 | 7.2255 |
| (0.083, 0, −0.125) | 3.6674 | 3.8420 | 4.0023 | 6.0154 | 6.8270 | 6.9710 |
| (0.083, −0.083, 0) | 3.6634 | 3.8516 | 3.9954 | 6.0173 | 6.8408 | 6.9675 |
| (0.083, 0.083, −0.125) | 3.6616 | 3.8431 | 3.9946 | 6.0176 | 6.8163 | 6.9791 |
| (0.333, 0.333, 0) | 3.7223 | 3.8524 | 4.1474 | 6.5673 | 6.7647 | 7.2839 |
| (0.333, 0.333, 0.25) | 3.7313 | 3.8492 | 4.1460 | 6.5995 | 6.8276 | 7.1889 |
| (0.5, 0.167, 0.5) | 3.7849 | 3.8888 | 4.1454 | 6.7522 | 6.8756 | 7.2462 |
| (0.333, 0.5, −0.25) | 3.7126 | 3.8482 | 4.1433 | 6.5599 | 6.7889 | 7.2666 |
| (0.333, −0.333, −0.25) | 3.7335 | 3.8640 | 4.1409 | 6.5947 | 6.8685 | 7.0826 |
| (0.333, 0.5, 0.25) | 3.7238 | 3.8549 | 4.1343 | 6.5628 | 6.8315 | 7.2591 |
| (0, 0.167, 0) | 3.6715 | 3.8213 | 3.9931 | 6.0318 | 6.8021 | 6.9752 |
| (0.5, 0.167, 0) | 3.7575 | 3.9030 | 4.1317 | 6.6875 | 6.8947 | 7.2464 |
| (0.5, 0, 0.5) | 3.7936 | 3.8941 | 4.1313 | 6.7770 | 6.9604 | 7.1856 |
| (0.333, 0.167, 0.25) | 3.7070 | 3.8590 | 4.1301 | 6.6449 | 6.8383 | 7.1068 |
| (0.333, −0.333, 0) | 3.7286 | 3.8857 | 4.1283 | 6.5416 | 6.8929 | 7.0861 |
| (0.5, 0.167, −0.25) | 3.7686 | 3.8902 | 4.1260 | 6.7209 | 6.8530 | 7.2641 |
| (0.333, 0.333, 0.5) | 3.7180 | 3.8354 | 4.1246 | 6.5829 | 6.7633 | 7.1968 |
| (0.333, 0.333, −0.25) | 3.6989 | 3.8495 | 4.1235 | 6.5290 | 6.7511 | 7.2661 |
| (0.333, 0.5, 0.5) | 3.7062 | 3.8363 | 4.1210 | 6.5623 | 6.7906 | 7.3348 |
| (0.333, 0.167, 0.5) | 3.7272 | 3.8484 | 4.1196 | 6.6607 | 6.7612 | 7.0551 |
| (0.5, 0, 0.25) | 3.7741 | 3.9051 | 4.1171 | 6.7368 | 6.9475 | 7.2094 |
| (0.333, −0.167, −0.25) | 3.7315 | 3.8817 | 4.1165 | 6.5858 | 6.9100 | 6.9740 |
| (0.333, −0.333, 0.5) | 3.7095 | 3.8478 | 4.1148 | 6.6159 | 6.8268 | 7.2659 |
| (0.333, 0, 0.5) | 3.7303 | 3.8563 | 4.1145 | 6.7489 | 6.8035 | 6.9530 |
| (0.333, −0.167, 0.5) | 3.7236 | 3.8552 | 4.1133 | 6.7156 | 6.8430 | 7.0398 |
| (0.333, 0.167, 0) | 3.7000 | 3.8695 | 4.1125 | 6.5314 | 6.7817 | 7.2365 |
| (0.5, 0, 0) | 3.7658 | 3.9025 | 4.1049 | 6.7160 | 6.9207 | 7.2181 |
| (0.333, 0, 0.25) | 3.7022 | 3.8670 | 4.1032 | 6.6415 | 6.8570 | 7.1200 |
| (0.333, −0.333, 0.25) | 3.6957 | 3.8717 | 4.1032 | 6.5745 | 6.8359 | 7.2005 |
| (0.333, 0.167, −0.25) | 3.7002 | 3.8760 | 4.0982 | 6.5100 | 6.7785 | 7.1533 |
| (0, 0, 0.25) | 3.6953 | 3.7983 | 4.0092 | 6.0704 | 6.7710 | 6.9395 |
| (0.333, 0, −0.25) | 3.7109 | 3.8921 | 4.0932 | 6.5300 | 6.8394 | 7.0624 |
| (0.333, −0.167, 0) | 3.6970 | 3.9081 | 4.0880 | 6.5169 | 6.8925 | 7.0578 |
| (0.333, −0.167, 0.25) | 3.6837 | 3.8755 | 4.0876 | 6.6141 | 6.8386 | 7.1610 |
| (0.333, 0, 0) | 3.6907 | 3.8998 | 4.0807 | 6.5003 | 6.8473 | 7.1274 |
| (0, 0.167, −0.25) | 3.6739 | 3.8148 | 3.9794 | 6.0880 | 6.7857 | 6.9319 |
| (0.167, 0.167, 0.25) | 3.6985 | 3.8007 | 4.0603 | 6.3603 | 6.7256 | 6.9969 |
| (0.167, 0, 0.5) | 3.6985 | 3.7923 | 4.0600 | 6.4135 | 6.6872 | 6.8882 |
| (0.167, −0.167, −0.25) | 3.6928 | 3.8147 | 4.0542 | 6.3049 | 6.7835 | 6.9486 |
| (0.167, 0, 0) | 3.6654 | 3.8696 | 4.0184 | 6.1127 | 6.8419 | 7.0033 |
| (0.167, 0.5, 0) | 3.7012 | 3.7930 | 4.0520 | 6.4529 | 6.7648 | 6.9691 |
| (0.167, 0.333, 0.25) | 3.6997 | 3.7813 | 4.0518 | 6.4853 | 6.6960 | 7.0664 |
| (0.167, 0.333, 0) | 3.6853 | 3.7949 | 4.0497 | 6.3375 | 6.7317 | 7.0858 |
| (0.167, 0.167, 0.5) | 3.6919 | 3.7832 | 4.0483 | 6.3919 | 6.6962 | 6.9189 |
| (0.167, −0.333, −0.25) | 3.6879 | 3.8002 | 4.0479 | 6.4584 | 6.7537 | 6.9700 |
| (0.167, −0.167, 0.5) | 3.6946 | 3.7947 | 4.0451 | 6.4761 | 6.6873 | 6.9485 |
| (0.167, 0, 0.25) | 3.7030 | 3.8209 | 4.0444 | 6.2631 | 6.8318 | 6.9170 |
| (0.167, −0.333, 0) | 3.6928 | 3.8206 | 4.0420 | 6.3519 | 6.8101 | 6.9227 |
| (0.167, 0, −0.25) | 3.6778 | 3.8338 | 4.0404 | 6.1830 | 6.8145 | 6.9577 |
| (0.167, 0.167, 0) | 3.6732 | 3.8329 | 4.0353 | 6.1753 | 6.7769 | 7.0581 |
| (0.167, 0.5, −0.25) | 3.6692 | 3.7816 | 4.0311 | 6.4339 | 6.7687 | 7.0205 |
| (0, 0, 0.5) | 3.6969 | 3.7641 | 4.0270 | 6.2721 | 6.5914 | 6.9148 |
| (0.167, 0.5, 0.25) | 3.6999 | 3.7885 | 4.0267 | 6.4857 | 6.7729 | 6.9971 |
| (0.167, −0.167, 0) | 3.6640 | 3.8613 | 4.0236 | 6.1834 | 6.8493 | 6.9596 |
| (0.167, 0.333, 0.5) | 3.6806 | 3.7640 | 4.0228 | 6.4335 | 6.7203 | 6.9726 |
| (0.167, 0.167, −0.25) | 3.6618 | 3.8303 | 4.0225 | 6.1861 | 6.7804 | 6.9963 |
| (0.167, 0.333, −0.25) | 3.6513 | 3.7951 | 4.0198 | 6.2975 | 6.7554 | 7.0152 |
| (0, 0.167, 0.25) | 3.6971 | 3.7768 | 4.0186 | 6.1889 | 6.7121 | 6.9765 |
| (0.167, −0.333, 0.5) | 3.6762 | 3.7897 | 4.0160 | 6.5082 | 6.7050 | 7.0953 |
| (0.167, −0.167, 0.25) | 3.6810 | 3.8443 | 4.0139 | 6.2758 | 6.8313 | 6.9415 |
| (0, 0.167, 0.5) | 3.7007 | 3.7564 | 4.0092 | 6.3028 | 6.6234 | 6.9269 |
| (0.167, 0.5, 0.5) | 3.6660 | 3.7694 | 4.0056 | 6.4831 | 6.7491 | 7.0560 |
| (0.167, −0.333, 0.25) | 3.6758 | 3.8313 | 4.0051 | 6.3834 | 6.7833 | 6.9758 |
| (0, 0.333, 0.25) | 3.6888 | 3.7611 | 4.0024 | 6.3745 | 6.6826 | 6.9998 |
| (0, 0.333, 0) | 3.6873 | 3.7780 | 3.9990 | 6.2259 | 6.7595 | 6.9276 |
| (0, 0.5, 0) | 3.6925 | 3.7657 | 3.9990 | 6.3761 | 6.7544 | 6.8431 |
| (0, 0.5, 0.25) | 3.6870 | 3.7476 | 3.9786 | 6.4039 | 6.7326 | 6.8869 |
| (0, 0.333, 0.5) | 3.6882 | 3.7446 | 3.9716 | 6.3969 | 6.6608 | 6.9543 |
| (0, 0.333, −0.25) | 3.6682 | 3.7858 | 3.9659 | 6.2311 | 6.7612 | 6.9142 |
| (0, 0.5, 0.5) | 3.6733 | 3.7388 | 3.9518 | 6.4649 | 6.6964 | 6.9208 |

BoltzTraP2 returned 4.2074 eV for the valence band's top and 5.9578 eV for the conduction band's bottom. Their difference is a gap of 1.750 eV, against 1.768 eV in the run that relaxed the cell, which had rVV10 and other settings. A semilocal gap is too narrow, and a hybrid functional widens it by mixing in exact exchange. In separate runs in our DFT code, the dielectric-dependent hybrid of r²SCAN made this state's gap 1.506 eV wider than r²SCAN did, so for transport the two sides were moved that much further apart. That matters only for carriers that heat excites across it, and leaves the masses as they are.

A series can swing between its points, so 40 further k-points beside the edges were calculated and kept out of the fit:

| k | V1 calculated | V1 fitted | C1 calculated | C1 fitted |
| --- | --- | --- | --- | --- |
| (−0.005, −0.005, 0.018) | 3.9857 | 3.9857 | 5.9584 | 5.9585 |
| (0.026, −0.028, 0.013) | 3.9862 | 3.9863 | 5.9642 | 5.9644 |
| (0.016, 0.079, −0.048) | 3.9851 | 3.9852 | 5.9741 | 5.9743 |
| (0.068, 0.021, −0.088) | 3.9940 | 3.9941 | 5.9907 | 5.9923 |
| (−0.005, −0.005, 0.268) | 4.0107 | 4.0107 | 6.0834 | 6.0849 |
| (0.026, −0.028, 0.263) | 4.0076 | 4.0073 | 6.0852 | 6.0865 |
| (0.016, 0.079, 0.202) | 4.0130 | 4.0129 | 6.0744 | 6.0709 |
| (0.068, 0.021, 0.162) | 4.0072 | 4.0069 | 6.0494 | 6.0444 |
| (−0.005, 0.162, 0.018) | 3.9953 | 3.9952 | 6.0325 | 6.0324 |
| (0.026, 0.139, 0.013) | 3.9946 | 3.9945 | 6.0159 | 6.0151 |
| (0.016, 0.246, −0.048) | 3.9912 | 3.9909 | 6.1018 | 6.0999 |
| (0.068, 0.188, −0.088) | 3.9916 | 3.9917 | 6.0585 | 6.0558 |
| (−0.005, 0.162, −0.232) | 3.9789 | 3.9790 | 6.0757 | 6.0747 |
| (0.026, 0.139, −0.237) | 3.9848 | 3.9845 | 6.0634 | 6.0632 |
| (0.016, 0.246, −0.298) | 3.9707 | 3.9712 | 6.1685 | 6.1724 |
| (0.068, 0.188, −0.338) | 3.9926 | 3.9923 | 6.1668 | 6.1740 |
| (0.162, −0.005, 0.018) | 4.0168 | 4.0168 | 6.1078 | 6.1072 |
| (0.193, −0.028, 0.013) | 4.0266 | 4.0269 | 6.1678 | 6.1691 |
| (0.183, 0.079, −0.048) | 4.0283 | 4.0283 | 6.1456 | 6.1464 |
| (0.235, 0.021, −0.088) | 4.0460 | 4.0462 | 6.2454 | 6.2498 |
| (0.495, 0.329, 0.018) | 4.1832 | 4.1831 | 6.6345 | 6.6340 |
| (−0.474, 0.306, 0.013) | 4.1724 | 4.1725 | 6.6334 | 6.6346 |
| (−0.484, 0.412, −0.048) | 4.1963 | 4.1963 | 6.6161 | 6.6173 |
| (−0.432, 0.354, −0.088) | 4.1671 | 4.1670 | 6.6111 | 6.6175 |
| (0.495, 0.329, 0.268) | 4.1881 | 4.1880 | 6.6666 | 6.6665 |
| (−0.474, 0.306, 0.263) | 4.1822 | 4.1822 | 6.6670 | 6.6689 |
| (−0.484, 0.412, 0.202) | 4.1998 | 4.1997 | 6.6388 | 6.6393 |
| (−0.432, 0.354, 0.162) | 4.1840 | 4.1839 | 6.6230 | 6.6250 |
| (0.495, 0.495, 0.018) | 4.2074 | 4.2074 | 6.6076 | 6.6075 |
| (−0.474, 0.472, 0.013) | 4.2052 | 4.2052 | 6.6059 | 6.6062 |
| (−0.484, −0.421, −0.048) | 4.2029 | 4.2029 | 6.6137 | 6.6130 |
| (−0.432, −0.479, −0.088) | 4.1961 | 4.1960 | 6.5980 | 6.5992 |
| (0.495, 0.495, 0.268) | 4.1941 | 4.1941 | 6.6569 | 6.6566 |
| (−0.474, 0.472, 0.263) | 4.1955 | 4.1953 | 6.6551 | 6.6551 |
| (−0.484, −0.421, 0.202) | 4.1887 | 4.1885 | 6.6542 | 6.6529 |
| (−0.432, −0.479, 0.162) | 4.1934 | 4.1931 | 6.6239 | 6.6247 |
| (0.495, 0.495, −0.482) | 4.1802 | 4.1802 | 6.6932 | 6.6936 |
| (−0.474, 0.472, −0.487) | 4.1779 | 4.1779 | 6.6754 | 6.6891 |
| (−0.484, −0.421, 0.452) | 4.1761 | 4.1762 | 6.6958 | 6.6929 |
| (−0.432, −0.479, 0.412) | 4.1721 | 4.1721 | 6.6414 | 6.6591 |

Over all the bands, weighted by how near each level is to its edge, the root mean square miss is 1.1 meV. The series doesn't overshoot the calculated edges.

### Valleys and band edges

A valley is a minimum of a band's distance from the gap. Minima with a barrier of under 15 meV between them count as one valley, which is placed at a point of symmetry if it holds one, and its depth is that of its lowest point. These lie within 0.3 eV of their edge. Copies are those that symmetry makes, less any that are joined in that way, and more copies or bands hold more carriers at the same energy.

| Carriers | k | Depth (eV) | Copies | Bands |
| --- | --- | --- | --- | --- |
| holes | (0.5, 0.5, 0) | 0.000 | 1 | 1 |
| holes | (0.5, 0, 0) | 0.292 | 1 | 1 |
| electrons | (0, 0, 0) | 0.000 | 1 | 1 |

The highest valence band is 0.26 eV wide among the calculated points, and the lowest conduction band 0.82 eV.

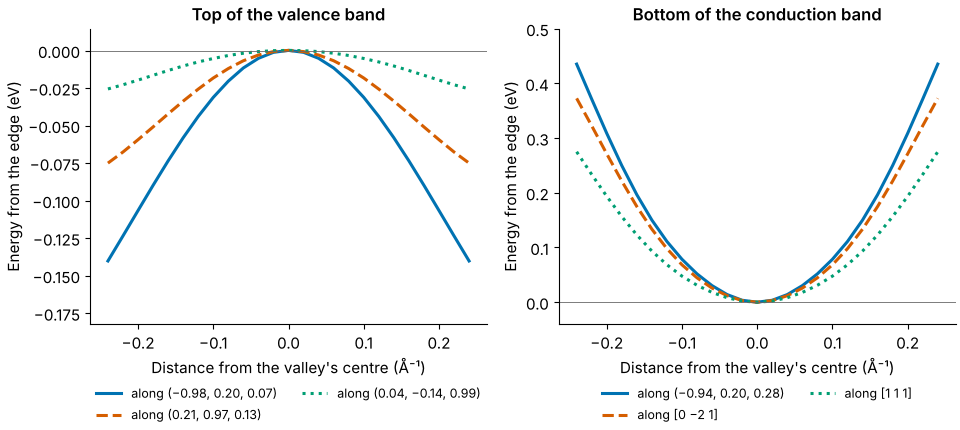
The interpolated bands of K2TlAgHg2Sb6O18 (F1-15) near each edge, in r²SCAN, along the three principal axes of that side's conductivity. Thick lines are the band at the edge, and thin ones any of the next three that come into view. The two panels have their own scales.

The band at the holes' edge, in eV from that edge, through k = (0.5, 0.5, 0):

| Distance (Å⁻¹) | Along (−0.98, 0.20, 0.07) | Along (0.21, 0.97, 0.13) | Along (0.04, −0.14, 0.99) |
| --- | --- | --- | --- |
| −0.24 | −0.1402 | −0.0750 | −0.0256 |
| −0.22 | −0.1235 | −0.0676 | −0.0228 |
| −0.20 | −0.1066 | −0.0594 | −0.0197 |
| −0.18 | −0.0898 | −0.0509 | −0.0165 |
| −0.16 | −0.0735 | −0.0422 | −0.0133 |
| −0.14 | −0.0581 | −0.0337 | −0.0103 |
| −0.12 | −0.0439 | −0.0257 | −0.0076 |
| −0.10 | −0.0312 | −0.0183 | −0.0053 |
| −0.08 | −0.0204 | −0.0120 | −0.0033 |
| −0.06 | −0.0116 | −0.0068 | −0.0018 |
| −0.04 | −0.0052 | −0.0030 | −0.0007 |
| −0.02 | −0.0012 | −0.0007 | −0.0001 |
| 0.00 | 0.0001 | 0.0001 | 0.0001 |
| 0.02 | −0.0012 | −0.0007 | −0.0001 |
| 0.04 | −0.0052 | −0.0030 | −0.0007 |
| 0.06 | −0.0116 | −0.0068 | −0.0018 |
| 0.08 | −0.0204 | −0.0120 | −0.0033 |
| 0.10 | −0.0312 | −0.0183 | −0.0053 |
| 0.12 | −0.0439 | −0.0257 | −0.0076 |
| 0.14 | −0.0581 | −0.0337 | −0.0103 |
| 0.16 | −0.0735 | −0.0422 | −0.0133 |
| 0.18 | −0.0898 | −0.0509 | −0.0165 |
| 0.20 | −0.1066 | −0.0594 | −0.0197 |
| 0.22 | −0.1235 | −0.0676 | −0.0228 |
| 0.24 | −0.1402 | −0.0750 | −0.0256 |

Its rise is its mean move away from the gap at ±0.04 Å⁻¹, and a parabola has m/mₑ = 3.81 eV Å² × k² over that rise. These masses are the fitted series' at this one point, and the next section's average over all the warm carriers. A rise that is smaller than the fit's miss of 1.1 meV gives only a rough one.

| Along | Rise (meV) | Mass (mₑ) |
| --- | --- | --- |
| (−0.98, 0.20, 0.07) | 5.30 | 1.2 |
| (0.21, 0.97, 0.13) | 3.10 | 2.0 |
| (0.04, −0.14, 0.99) | 0.80 | 7.6 |

The band at the electrons' edge, in eV from that edge, through k = (0, 0, 0):

| Distance (Å⁻¹) | Along (−0.94, 0.20, 0.28) | Along [0 −2 1] | Along [1 1 1] |
| --- | --- | --- | --- |
| −0.24 | 0.4352 | 0.3726 | 0.2750 |
| −0.22 | 0.3713 | 0.3225 | 0.2335 |
| −0.20 | 0.3087 | 0.2712 | 0.1936 |
| −0.18 | 0.2498 | 0.2214 | 0.1565 |
| −0.16 | 0.1965 | 0.1749 | 0.1229 |
| −0.14 | 0.1501 | 0.1335 | 0.0935 |
| −0.12 | 0.1110 | 0.0979 | 0.0685 |
| −0.10 | 0.0785 | 0.0684 | 0.0477 |
| −0.08 | 0.0518 | 0.0446 | 0.0310 |
| −0.06 | 0.0303 | 0.0258 | 0.0179 |
| −0.04 | 0.0140 | 0.0119 | 0.0082 |
| −0.02 | 0.0036 | 0.0030 | 0.0021 |
| 0.00 | 0.0000 | 0.0000 | 0.0000 |
| 0.02 | 0.0036 | 0.0030 | 0.0021 |
| 0.04 | 0.0140 | 0.0119 | 0.0082 |
| 0.06 | 0.0303 | 0.0258 | 0.0179 |
| 0.08 | 0.0518 | 0.0446 | 0.0310 |
| 0.10 | 0.0785 | 0.0684 | 0.0477 |
| 0.12 | 0.1110 | 0.0979 | 0.0685 |
| 0.14 | 0.1501 | 0.1335 | 0.0935 |
| 0.16 | 0.1965 | 0.1749 | 0.1229 |
| 0.18 | 0.2498 | 0.2214 | 0.1565 |
| 0.20 | 0.3087 | 0.2712 | 0.1936 |
| 0.22 | 0.3713 | 0.3225 | 0.2335 |
| 0.24 | 0.4352 | 0.3726 | 0.2750 |

Its rises and masses are found in the same way.

| Along | Rise (meV) | Mass (mₑ) |
| --- | --- | --- |
| (−0.94, 0.20, 0.28) | 14.00 | 0.44 |
| [0 −2 1] | 11.90 | 0.51 |
| [1 1 1] | 8.20 | 0.74 |

### Effective masses

The mass that counts for conduction averages over every valley and band that the carriers occupy. With one time τ between collisions, σ = ne²τ/m, so the calculated σ/τ and n give the tensor 1/m without any knowledge of τ.

For holes at 300 K, BoltzTraP2 returned these densities and conductivities, with σ/τ in 10¹⁶ S/(m s):

| Fermi level into the band (eV) | Holes per cm³ | xx | xy | xz | yy | yz | zz |
| --- | --- | --- | --- | --- | --- | --- | --- |
| −0.240 | 1.21×10¹⁶ | 0.0200 | −0.0023 | −0.0011 | 0.0090 | 0.0011 | 0.0023 |
| −0.220 | 2.61×10¹⁶ | 0.0434 | −0.0050 | −0.0023 | 0.0194 | 0.0023 | 0.0049 |
| −0.200 | 5.67×10¹⁶ | 0.0941 | −0.0109 | −0.0050 | 0.0421 | 0.0050 | 0.0107 |
| −0.180 | 1.23×10¹⁷ | 0.2040 | −0.0236 | −0.0109 | 0.0913 | 0.0109 | 0.0232 |
| −0.160 | 2.66×10¹⁷ | 0.4420 | −0.0511 | −0.0237 | 0.1978 | 0.0237 | 0.0502 |
| −0.140 | 5.76×10¹⁷ | 0.9571 | −0.1106 | −0.0512 | 0.4283 | 0.0513 | 0.1088 |
| −0.120 | 1.25×10¹⁸ | 2.0704 | −0.2392 | −0.1107 | 0.9260 | 0.1108 | 0.2351 |
| −0.100 | 2.69×10¹⁸ | 4.4685 | −0.5157 | −0.2384 | 1.9959 | 0.2388 | 0.5067 |
| −0.080 | 5.79×10¹⁸ | 9.5962 | −1.1051 | −0.5094 | 4.2745 | 0.5109 | 1.0848 |
| −0.060 | 1.24×10¹⁹ | 20.3960 | −2.3376 | −1.0713 | 9.0323 | 1.0775 | 2.2910 |
| −0.040 | 2.59×10¹⁹ | 42.4597 | −4.8185 | −2.1827 | 18.5762 | 2.2082 | 4.7082 |
| −0.020 | 5.25×10¹⁹ | 85.0455 | −9.4640 | −4.1974 | 36.3115 | 4.2972 | 9.2060 |

Between those rows, the 1.0×10¹⁷ holes per cm³ of a net doping of 10¹⁷ have this σ/τ, in the same unit:

```
    0.166081    -0.019205    -0.008899
   -0.019205     0.074350     0.008904
   -0.008899     0.008904     0.018882
```

Dividing by ne²/mₑ = 0.2818, also in that unit, gives 1/m in 1/mₑ:

```
    0.58937    -0.06815    -0.03158
   -0.06815     0.26385     0.03160
   -0.03158     0.03160     0.06700
```

Its principal masses are 1.7 along (0.98, −0.20, −0.07), 3.9 along (0.21, 0.97, 0.13) and 16 along (0.04, −0.14, 0.99). The conductivity mass of grains side by side is their harmonic mean, 3.26 mₑ. The Fermi level lies 0.185 eV from the edge, inside the gap, where one parabolic band of free electrons would hold 1.93×10¹⁶ per cm³. The density-of-states mass is therefore (1.00×10¹⁷/1.93×10¹⁶)^(2/3) = 2.99 mₑ.

With four different tenths of the k-points left out of the fit, though never the two at the edges, the conductivity mass is 3.264, 3.279, 3.254 and 3.259. Its largest change, 0.019 mₑ, is taken as the error from the sampling.

For electrons at 300 K, BoltzTraP2 returned these densities and conductivities, with σ/τ in 10¹⁶ S/(m s):

| Fermi level into the band (eV) | Electrons per cm³ | xx | xy | xz | yy | yz | zz |
| --- | --- | --- | --- | --- | --- | --- | --- |
| −0.180 | 1.06×10¹⁶ | 0.0586 | −0.0039 | −0.0068 | 0.0508 | −0.0056 | 0.0430 |
| −0.160 | 2.31×10¹⁶ | 0.1270 | −0.0085 | −0.0146 | 0.1100 | −0.0121 | 0.0932 |
| −0.140 | 4.99×10¹⁶ | 0.2751 | −0.0185 | −0.0317 | 0.2382 | −0.0262 | 0.2018 |
| −0.120 | 1.08×10¹⁷ | 0.5953 | −0.0400 | −0.0685 | 0.5153 | −0.0567 | 0.4366 |
| −0.100 | 2.33×10¹⁷ | 1.2854 | −0.0863 | −0.1479 | 1.1128 | −0.1225 | 0.9427 |
| −0.080 | 5.02×10¹⁷ | 2.7632 | −0.1855 | −0.3178 | 2.3922 | −0.2634 | 2.0269 |
| −0.060 | 1.07×10¹⁸ | 5.8852 | −0.3953 | −0.6756 | 5.0959 | −0.5612 | 4.3184 |
| −0.040 | 2.24×10¹⁸ | 12.3054 | −0.8275 | −1.4077 | 10.6578 | −1.1745 | 9.0356 |
| −0.020 | 4.53×10¹⁸ | 24.8670 | −1.6756 | −2.8259 | 21.5477 | −2.3778 | 18.2848 |
| 0.000 | 8.68×10¹⁸ | 47.5514 | −3.2136 | −5.3439 | 41.2300 | −4.5643 | 35.0554 |
| +0.020 | 1.54×10¹⁹ | 84.3738 | −5.7199 | −9.3330 | 73.1911 | −8.1578 | 62.4677 |
| +0.040 | 2.53×10¹⁹ | 137.7480 | −9.3529 | −14.9614 | 119.4470 | −13.4770 | 102.5940 |
| +0.060 | 3.82×10¹⁹ | 207.9300 | −14.0934 | −22.2134 | 179.9590 | −20.6649 | 155.9140 |
| +0.080 | 5.40×10¹⁹ | 293.7710 | −19.7967 | −31.0372 | 253.2780 | −29.6873 | 221.6130 |
| +0.100 | 7.24×10¹⁹ | 393.6310 | −26.2807 | −41.4107 | 337.4140 | −40.3515 | 298.0610 |
| +0.120 | 9.30×10¹⁹ | 505.8630 | −33.3908 | −53.2973 | 430.3300 | −52.3484 | 383.1750 |

Between those rows, the 1.0×10¹⁷ electrons per cm³ of a net doping of 10¹⁷ have this σ/τ, in the same unit:

```
    0.5510    -0.0370    -0.0634
   -0.0370     0.4770    -0.0525
   -0.0634    -0.0525     0.4041
```

Dividing by ne²/mₑ = 0.2818, also in that unit, gives 1/m in 1/mₑ:

```
    1.955    -0.131    -0.225
   -0.131     1.693    -0.186
   -0.225    -0.186     1.434
```

Its principal masses are 0.49 along (0.94, −0.20, −0.28), 0.56 along [0 2 −1] and 0.81 along [1 1 1]. The conductivity mass of grains side by side is their harmonic mean, 0.590 mₑ. The Fermi level lies 0.122 eV from the edge, inside the gap, where one parabolic band of free electrons would hold 2.23×10¹⁷ per cm³. The density-of-states mass is therefore (1.00×10¹⁷/2.23×10¹⁷)^(2/3) = 0.586 mₑ.

With four different tenths of the k-points left out of the fit, though never the two at the edges, the conductivity mass is 0.5866, 0.5862, 0.5936 and 0.5842. Its largest change, 0.0061 mₑ, is taken as the error from the sampling. BoltzTraP2's four fits and sums, for both carriers, took 9 s on 4 CPUs (AMD EPYC).

Hotter carriers reach further from the edge, where a band is no longer a parabola and other valleys begin:

| Carriers | T (K) | Lightest | Middle | Heaviest | Conductivity mass | Density-of-states mass |
| --- | --- | --- | --- | --- | --- | --- |
| holes | 300 | 1.65 | 3.95 | 16.3 | 3.26 | 2.99 |
| holes | 600 | 2.39 | 8.09 | 26.8 | 5.18 | 2.97 |
| holes | 900 | 3.32 | 13.4 | over 30 | 7.44 | 2.83 |
| electrons | 300 | 0.488 | 0.559 | 0.805 | 0.590 | 0.586 |
| electrons | 600 | 0.499 | 0.577 | 0.824 | 0.606 | 0.598 |
| electrons | 900 | 0.526 | 0.637 | 0.909 | 0.656 | 0.614 |

### The undoped crystal

A band holds carriers as N = 2(m kT/2πħ²)^(3/2) levels at its edge would, with m the density-of-states mass above. Heat then excites nᵢ = √(N_c N_v) exp(−E_g/2kT) of each kind. The gap is 1.750 + 1.506 = 3.256 eV, with the correction from the dielectric-dependent hybrid of r²SCAN, and is kept at its value for atoms at rest. Hybrids differ in how much exact exchange they mix in, and so in the gap. In the calculation of this polymorph's optics, HSE06 widens it by 2.378 − 1.754 = 0.624 eV. That would multiply nᵢ at 300 K by exp((1.506 − 0.624) eV/2kT), which is about 2.6×10⁷, and shows how uncertain nᵢ is.

| T (K) | N_c (per cm³) | N_v (per cm³) | E_g/2kT | nᵢ (per cm³) | Fermi level above the valence top (eV) |
| --- | --- | --- | --- | --- | --- |
| 300 | 1.12×10¹⁹ | 1.30×10²⁰ | 62.98 | 1.70×10⁻⁸ | 1.660 |
| 600 | 3.28×10¹⁹ | 3.63×10²⁰ | 31.49 | 2.30×10⁶ | 1.690 |
| 900 | 6.27×10¹⁹ | 6.22×10²⁰ | 20.99 | 1.51×10¹¹ | 1.717 |

### The Hall effect

With one kind of carrier alone, a Hall measurement gives n/r in place of the carriers' density n. With one time between collisions, the factor r is 1 for a single parabolic band, and departs from it where bands are warped or where light and heavy carriers conduct together. The sums were taken on a mesh of 75×55×45. For each carrier, S is the sum of v²(−∂f/∂E) along an axis, in 1/mₑ, and A is that of the slopes times the band's curvature in the plane of two axes, in 1/mₑ². For a field along axis 3, r₃ = A₁₂/(S₁S₂), and likewise for the others. None is given where the carriers would have to move along an axis with a mass over 3, since they would hop. A time that changes with energy would raise r. The fit and these sums took 8 s on 16 CPUs (AMD EPYC).

For electrons, axes 1, 2 and 3 lie along (−0.94, 0.20, 0.28), [0 −2 1] and [1 1 1].

| T (K) | Per cm³ | S₁ | S₂ | S₃ | A₂₃ | A₁₃ | A₁₂ | r₁ | r₂ | r₃ |
| --- | --- | --- | --- | --- | --- | --- | --- | --- | --- | --- |
| 300 | 10¹⁷ | 2.051 | 1.789 | 1.241 | 2.220 | 2.546 | 3.671 | 1.00 | 1.00 | 1.00 |
| 300 | 10¹⁹ | 2.036 | 1.783 | 1.242 | 2.213 | 2.528 | 3.629 | 1.00 | 1.00 | 1.00 |
| 300 | 10²⁰ | 2.015 | 1.765 | 1.250 | 2.205 | 2.518 | 3.557 | 1.00 | 1.00 | 1.00 |
| 600 | 10¹⁷ | 2.003 | 1.731 | 1.215 | 2.118 | 2.438 | 3.479 | 1.01 | 1.00 | 1.00 |
| 600 | 10¹⁹ | 1.998 | 1.725 | 1.212 | 2.108 | 2.427 | 3.460 | 1.01 | 1.00 | 1.00 |
| 600 | 10²⁰ | 1.958 | 1.650 | 1.164 | 1.955 | 2.290 | 3.257 | 1.02 | 1.01 | 1.01 |
| 900 | 10¹⁷ | 1.899 | 1.568 | 1.104 | 1.829 | 2.146 | 3.073 | 1.06 | 1.03 | 1.03 |
| 900 | 10¹⁹ | 1.893 | 1.557 | 1.096 | 1.809 | 2.127 | 3.045 | 1.06 | 1.03 | 1.03 |
| 900 | 10²⁰ | 1.824 | 1.444 | 1.018 | 1.605 | 1.923 | 2.765 | 1.09 | 1.04 | 1.05 |

### Limits

A mass's error bar is its largest change when a tenth of the k-points is left out of the fit. That covers the sampling alone, and not the functional or the model. Spin–orbit coupling is left out of F1-15, though heavy elements make up much of a band edge in the run that relaxed the cell, so that side's mass is uncertain. No Boltzmann mobility is given for holes. The holes' conductivity mass is over 3 electron masses, so they would go only about an atomic spacing between collisions, and band transport doesn't describe them. No Boltzmann mobility is given for electrons. It would need the static permittivity and the elastic constants of this cell from DFT. Whether the crystal can be doped is a question for its defects.

## Thermoelectric transport in K2TlAgHg2Sb6O18 (F1-15)

The bands are VASP's, in r²SCAN, with a Hubbard U where the polymorph has one.

The values are those of state F1-15, which stands for the polymorph. The bands, and any rates of scattering, are those of the calculation of the carriers.

### From the bands alone

The Seebeck coefficient S is the mean entropy that a carrier takes with it, over its charge. It depends on how the time between collisions changes with energy, and not on its size, so with few carriers, all of one kind, the bands nearly settle it. Rigid bands are filled to each doping. Two simple models show how much it hangs on the scattering: one time for all carriers, and a rate in proportion to the density of states, as sound waves give. σ/τ is the conductivity for each second of that one time. A mean S is tr(σS)/tr σ, in which each direction counts by its conductivity, so off-diagonal terms can put it outside the three entries shown. The second model's rate can turn the sign of S, which is that model's doing and no prediction. Where heat excites about as many carriers as the doping gives, electrons and holes cancel in S, which then hangs on the gap and on the ratio of their times.

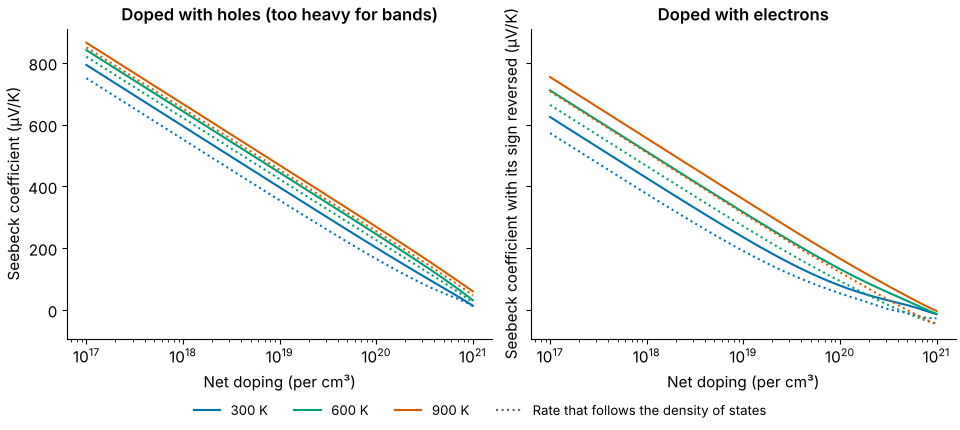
The Seebeck coefficient of K2TlAgHg2Sb6O18 (F1-15) from its bands alone, for grains side by side. Solid lines give every carrier the same time between collisions, and dotted ones a rate of scattering in proportion to the density of states. Where the carriers are too heavy for bands, the values are only formal.

With holes, which are too heavy for band transport, so that these are formal values, BoltzTraP2's sums give the following, with S in μV/K:

| T (K) | Net doping per cm³ | Fermi level into the band (eV) | S xx | S yy | S zz | Mean S | Mean S in the second model | σ/τ (S/(m s)) |
| --- | --- | --- | --- | --- | --- | --- | --- | --- |
| 300 | 10¹⁷ | −0.185 | +811 | +763 | +781 | +794 | +751 | 8.64×10¹⁴ |
| 300 | 3×10¹⁷ | −0.157 | +716 | +668 | +686 | +699 | +656 | 2.59×10¹⁵ |
| 300 | 10¹⁸ | −0.126 | +612 | +565 | +582 | +595 | +553 | 8.64×10¹⁵ |
| 300 | 3×10¹⁸ | −0.097 | +518 | +470 | +488 | +501 | +458 | 2.59×10¹⁶ |
| 300 | 10¹⁹ | −0.066 | +414 | +366 | +385 | +397 | +355 | 8.57×10¹⁶ |
| 300 | 3×10¹⁹ | −0.036 | +320 | +271 | +292 | +303 | +263 | 2.53×10¹⁷ |
| 300 | 10²⁰ | 0.000 | +219 | +164 | +194 | +201 | +165 | 7.97×10¹⁷ |
| 300 | 3×10²⁰ | +0.040 | +129 | +59 | +114 | +111 | +85 | 2.04×10¹⁸ |
| 300 | 10²¹ | +0.115 | +22 | −97 | +40 | +13 | +13 | 3.93×10¹⁸ |
| 600 | 10¹⁷ | −0.424 | +853 | +801 | +853 | +842 | +820 | 5.44×10¹⁴ |
| 600 | 3×10¹⁷ | −0.367 | +758 | +706 | +759 | +747 | +726 | 1.63×10¹⁵ |
| 600 | 10¹⁸ | −0.305 | +655 | +602 | +655 | +643 | +622 | 5.43×10¹⁵ |
| 600 | 3×10¹⁸ | −0.248 | +560 | +507 | +560 | +549 | +527 | 1.63×10¹⁶ |
| 600 | 10¹⁹ | −0.185 | +456 | +403 | +457 | +445 | +424 | 5.41×10¹⁶ |
| 600 | 3×10¹⁹ | −0.127 | +361 | +308 | +362 | +350 | +329 | 1.60×10¹⁷ |
| 600 | 10²⁰ | −0.062 | +256 | +201 | +260 | +245 | +226 | 5.13×10¹⁷ |
| 600 | 3×10²⁰ | +0.006 | +158 | +99 | +168 | +148 | +132 | 1.37×10¹⁸ |
| 600 | 10²¹ | +0.108 | +34 | −23 | +74 | +31 | +24 | 2.89×10¹⁸ |
| 900 | 10¹⁷ | −0.677 | +872 | +832 | +893 | +866 | +851 | 3.79×10¹⁴ |
| 900 | 3×10¹⁷ | −0.592 | +777 | +737 | +798 | +771 | +756 | 1.14×10¹⁵ |
| 900 | 10¹⁸ | −0.499 | +673 | +634 | +695 | +667 | +652 | 3.79×10¹⁵ |
| 900 | 3×10¹⁸ | −0.414 | +578 | +539 | +600 | +573 | +558 | 1.13×10¹⁶ |
| 900 | 10¹⁹ | −0.320 | +475 | +435 | +496 | +469 | +454 | 3.77×10¹⁶ |
| 900 | 3×10¹⁹ | −0.234 | +380 | +340 | +402 | +374 | +359 | 1.12×10¹⁷ |
| 900 | 10²⁰ | −0.137 | +274 | +235 | +299 | +269 | +255 | 3.61×10¹⁷ |
| 900 | 3×10²⁰ | −0.042 | +176 | +137 | +206 | +172 | +158 | 9.78×10¹⁷ |
| 900 | 10²¹ | +0.089 | +59 | +38 | +113 | +60 | +47 | 2.23×10¹⁸ |

With four different tenths of the k-points left out of the fit, the mean S at 300 K and 10¹⁹ holes per cm³ is +397.1, +397.9, +396.9 and +397.2.

With electrons, BoltzTraP2's sums give the following, with S in μV/K:

| T (K) | Net doping per cm³ | Fermi level into the band (eV) | S xx | S yy | S zz | Mean S | Mean S in the second model | σ/τ (S/(m s)) |
| --- | --- | --- | --- | --- | --- | --- | --- | --- |
| 300 | 10¹⁷ | −0.122 | −624 | −624 | −627 | −625 | −573 | 4.77×10¹⁵ |
| 300 | 3×10¹⁷ | −0.093 | −530 | −529 | −533 | −531 | −479 | 1.43×10¹⁶ |
| 300 | 10¹⁸ | −0.062 | −427 | −426 | −430 | −427 | −376 | 4.77×10¹⁶ |
| 300 | 3×10¹⁸ | −0.032 | −334 | −333 | −337 | −334 | −285 | 1.43×10¹⁷ |
| 300 | 10¹⁹ | +0.005 | −235 | −234 | −238 | −235 | −191 | 4.75×10¹⁷ |
| 300 | 3×10¹⁹ | +0.048 | −153 | −151 | −155 | −153 | −117 | 1.42×10¹⁸ |
| 300 | 10²⁰ | +0.126 | −81 | −77 | −78 | −79 | −54 | 4.72×10¹⁸ |
| 300 | 3×10²⁰ | +0.262 | −41 | −31 | −22 | −33 | −5 | 1.26×10¹⁹ |
| 300 | 10²¹ | +0.492 | −6 | +83 | +25 | +14 | +27 | 1.69×10¹⁹ |
| 600 | 10¹⁷ | −0.300 | −716 | −708 | −709 | −711 | −664 | 4.65×10¹⁵ |
| 600 | 3×10¹⁷ | −0.243 | −621 | −613 | −615 | −617 | −570 | 1.39×10¹⁶ |
| 600 | 10¹⁸ | −0.180 | −518 | −510 | −511 | −513 | −466 | 4.65×10¹⁶ |
| 600 | 3×10¹⁸ | −0.122 | −423 | −416 | −417 | −419 | −372 | 1.39×10¹⁷ |
| 600 | 10¹⁹ | −0.056 | −321 | −313 | −314 | −317 | −271 | 4.64×10¹⁷ |
| 600 | 3×10¹⁹ | +0.011 | −231 | −222 | −222 | −226 | −183 | 1.38×10¹⁸ |
| 600 | 10²⁰ | +0.109 | −141 | −129 | −126 | −133 | −94 | 4.48×10¹⁸ |
| 600 | 3×10²⁰ | +0.249 | −76 | −51 | −43 | −60 | −19 | 1.15×10¹⁹ |
| 600 | 10²¹ | +0.486 | −11 | +82 | +26 | +13 | +44 | 1.63×10¹⁹ |
| 900 | 10¹⁷ | −0.499 | −766 | −748 | −746 | −755 | −708 | 4.29×10¹⁵ |
| 900 | 3×10¹⁷ | −0.414 | −672 | −653 | −652 | −660 | −614 | 1.29×10¹⁶ |
| 900 | 10¹⁸ | −0.321 | −568 | −549 | −548 | −556 | −510 | 4.29×10¹⁶ |
| 900 | 3×10¹⁸ | −0.234 | −473 | −455 | −453 | −462 | −415 | 1.29×10¹⁷ |
| 900 | 10¹⁹ | −0.138 | −370 | −351 | −350 | −359 | −313 | 4.27×10¹⁷ |
| 900 | 3×10¹⁹ | −0.045 | −278 | −258 | −256 | −265 | −220 | 1.27×10¹⁸ |
| 900 | 10²⁰ | +0.076 | −181 | −157 | −154 | −166 | −122 | 4.02×10¹⁸ |
| 900 | 3×10²⁰ | +0.227 | −102 | −65 | −63 | −81 | −37 | 1.01×10¹⁹ |
| 900 | 10²¹ | +0.471 | −17 | +57 | +14 | +3 | +47 | 1.54×10¹⁹ |

With four different tenths of the k-points left out of the fit, the mean S at 300 K and 10¹⁹ electrons per cm³ is −234.4, −234.9, −236.9 and −234.4.

### Limits

The error bar on a Seebeck coefficient from the bands alone is its largest change when a tenth of the k-points is left out of the fit. That covers the sampling alone, and not the functional or the model. Spin–orbit coupling is left out of F1-15, though heavy elements make up much of a band edge in the run that relaxed the cell, so that side's mass is uncertain. No power factor is given for holes. The holes' conductivity mass is over 3 electron masses, so they would go only about an atomic spacing between collisions, and band transport doesn't describe them. No power factor is given for electrons. It would need the static permittivity and the elastic constants of this cell from DFT. The holes are so heavy that they may hop, and the Seebeck coefficient of a band then doesn't apply. The bands are taken as rigid, and as they are at 0 K. Whether the crystal can be doped so far, or survives these temperatures, isn't decided here.
